# Simulated properties of Mg5Zn4O2F14, polymorph F2

The nominal charges in Mg5Zn4O2F14 are Mg +2, Zn +2, O -2 and F -1. A structure search gave the polymorphs and their orderings their names. “The learned potential” is the interatomic potential of that search. Our DFT code, like VASP, is a plane-wave DFT code. These logs supplement a report on the compound, whose other calculations supply the inputs that aren't derived here.

F2-1, one ordering of polymorph F2, as relaxed in r²SCAN+rVV10 with no U, in fractional coordinates:
Cm; a 38.673, b 3.094, c 4.666, α 90.0, β 90.7, γ 90.0
Mg 2a 0.050 0.500 0.351
Mg 2a 0.424 0.000 0.891
Mg 2a 0.108 0.000 0.859
Mg 2a 0.492 0.500 0.843
Mg 2a 0.366 0.500 0.385
Zn 2a 0.168 0.500 0.358
Zn 2a 0.253 0.500 0.301
Zn 2a 0.306 0.000 0.872
Zn 2a 0.221 0.000 0.798
O 2a 0.261 0.000 0.066
O 2a 0.214 0.500 0.561
F 2a 0.288 0.500 0.613
F 2a 0.186 0.000 0.103
F 2a 0.129 0.500 0.067
F 2a 0.014 0.500 0.051
F 2a 0.467 0.000 0.662
F 2a 0.403 0.500 0.680
F 2a 0.146 0.000 0.576
F 2a 0.072 0.000 0.152
F 2a 0.449 0.500 0.073
F 2a 0.345 0.000 0.590
F 2a 0.328 0.500 0.095
F 2a 0.086 0.500 0.652
F 2a 0.028 0.000 0.550
F 2a 0.388 0.000 0.181
Mg has 6 F at 1.96–2.01 Å; Zn has 4 or 6 O/F at 1.92–2.08 Å.
By those neighbours, the Mg polyhedra share corners and edges with one another and form sheets; the Zn polyhedra share corners and edges with one another and form sheets. All the bonds between cations and anions together form a three-dimensional network.

A calculation below may use another cell or other axes, or relax the structure again.

## Charges and bonding of Mg5Zn4O2F14 in polymorph F2

Values are for ordering F2-1 (Cm) alone. It stands for 97% of this polymorph's weight at 300 K, which includes any orderings that have no DFT of their own.

Bader's analysis divides space at the surfaces across which the electron density has no gradient, so that each nucleus has a basin. The basins were found in the density of all electrons, rebuilt from the projector-augmented waves, with the weights of Yu and Trinkle in critic2. The smooth valence density was then added up in them, since a grid can't resolve the cusps at the nuclei.

The cell has 25 atoms, and these vectors in Å, which fix the axes x, y and z and all fractional coordinates: a₁ = (0.0000, 3.0935, 0.0000); a₂ = (-0.0560, 0.0000, 4.6656); a₃ = (19.3363, -1.5468, -0.0098). The density is that of r²SCAN+rVV10 in VASP at 600 eV, on an 8×5×2 mesh of k-points, and is tabulated on a grid of 54×80×324 points.

```
       N       E                     dE             d eps       ncg     rms          rms(c)
DAV:   1    -0.184891777162E+03   -0.18489E+03   -0.32536E+00 12772   0.187E+01    0.137E+00
DAV:   2    -0.184871016836E+03    0.20760E-01   -0.26147E-01 14796   0.633E+00    0.765E-01
DAV:   3    -0.184864353685E+03    0.66632E-02   -0.69673E-02 13820   0.532E+00    0.385E-01
DAV:   4    -0.184863575310E+03    0.77838E-03   -0.13452E-02 14420   0.272E+00    0.214E-01
DAV:   5    -0.184862722971E+03    0.85234E-03   -0.23075E-03 13428   0.130E+00    0.420E-02
DAV:   6    -0.184862624750E+03    0.98220E-04   -0.52360E-04 15516   0.808E-01    0.259E-02
DAV:   7    -0.184862597334E+03    0.27416E-04   -0.15580E-04 14828   0.527E-01    0.103E-02
DAV:   8    -0.184862571482E+03    0.25852E-04   -0.11592E-05  7220   0.437E-01    0.846E-03
DAV:   9    -0.184862566858E+03    0.46237E-05   -0.15952E-04 14124   0.176E-01    0.110E-02
DAV:  10    -0.184862569229E+03   -0.23715E-05   -0.58881E-05 10204   0.799E-02
   1 F= -.18486257E+03 E0= -.18486257E+03  d E =-.154422E-17
```

This is critic2's table, with the atoms in order of atomic number. Volumes are in bohr³, each of 0.14818 Å³. The last column has the valence electrons in each basin, and the columns cp, ncp and mult, which label the sites, aren't used. Nor are Pop and Lap, the sums of the whole density and its Laplacian, which the cusps spoil.

```
* Integrated atomic properties
# Integrable properties 1 to 4
# Id   cp   ncp   Name  Z   mult     Volume            Pop             Lap          electrons
  1    1    1      O    8   --   8.26772180E+01  9.26828182E+00 -1.88687187E-02  7.23770766E+00
  2    2    2      O    8   --   8.26300128E+01  9.22116200E+00  2.46551045E-02  7.23764808E+00
  3    3    3      F    9   --   8.22097486E+01  9.77254454E+00  1.39895739E-01  7.77817366E+00
  4    4    4      F    9   --   8.22204489E+01  9.77782668E+00 -1.96123063E-02  7.77872244E+00
  5    5    5      F    9   --   8.90110734E+01  9.83347006E+00  2.81947513E-02  7.82365446E+00
  6    6    6      F    9   --   9.86662620E+01  9.95158679E+00 -5.16751743E-02  7.86083406E+00
  7    7    7      F    9   --   1.02901887E+02  9.92796778E+00  6.06842372E-02  7.85833375E+00
  8    8    8      F    9   --   9.82954090E+01  9.88552665E+00  1.79745072E-02  7.86006734E+00
  9    9    9      F    9   --   8.86327929E+01  9.84265553E+00 -6.16924960E-03  7.79795904E+00
  10   10   10     F    9   --   9.38049038E+01  9.89258743E+00 -1.42588536E-02  7.86088052E+00
  11   11   11     F    9   --   1.03460511E+02  9.91455744E+00  5.19246741E-02  7.85881781E+00
  12   12   12     F    9   --   8.92773728E+01  9.84067925E+00  2.50319811E-02  7.82442628E+00
  13   13   13     F    9   --   8.85721875E+01  9.77205049E+00 -8.58950742E-02  7.79773580E+00
  14   14   14     F    9   --   9.50016813E+01  9.91568923E+00  6.37629478E-02  7.86047866E+00
  15   15   15     F    9   --   9.70441502E+01  9.89828339E+00  1.00490768E-02  7.86064793E+00
  16   16   16     F    9   --   9.76031702E+01  9.86345587E+00  1.13771283E-02  7.85991870E+00
  17   17   17     Mg   12  --   3.12595927E+01  1.01983407E+01 -2.98837613E-02  2.77752184E-01
  18   18   18     Mg   12  --   3.13592983E+01  1.02956221E+01 -1.40149758E-01  2.81003021E-01
  19   19   19     Mg   12  --   3.13490167E+01  1.03110625E+01 -5.82425974E-02  2.77378443E-01
  20   20   20     Mg   12  --   3.13702795E+01  1.00914865E+01  3.62365037E-02  2.80979091E-01
  21   21   21     Mg   12  --   3.13164922E+01  1.01842878E+01 -7.44328235E-02  2.77432601E-01
  22   22   22     Zn   30  --   5.84568795E+01  2.87415068E+01  7.92994704E-03  1.05243650E+01
  23   23   23     Zn   30  --   6.88719816E+01  2.93318504E+01 -2.43654106E-02  1.07003116E+01
  24   24   24     Zn   30  --   5.84736735E+01  2.72691521E+01  1.47474577E-02  1.05245646E+01
  25   25   25     Zn   30  --   6.88489068E+01  2.82051322E+01  3.10896724E-02  1.07002074E+01
------------------------------------------------------------------------------------------------
  Sum                            1.88331495E+03  3.21206766E+02 -1.58104085E-12  1.68000000E+02
```

critic2 took 5.1 s, reading the grids included, with 16 threads (AMD EPYC).

The basins hold 168.000 of the cell's 168 valence electrons, and fill 279.08 of its 279.08 Å³. An atom's charge is the valence count that the calculation gives it, less the electrons N in its basin. Its radius is that of a sphere of the basin's volume.

| Site | Atoms | Fractional position | Valence | N | Charge (e) | Volume (Å³) | Radius (Å) |
| --- | --- | --- | --- | --- | --- | --- | --- |
| Mg1 | 1 | 0.550 0.351 0.100 | 2 | 0.278 | +1.722 | 4.63 | 1.03 |
| Mg2 | 1 | 0.424 0.891 0.848 | 2 | 0.281 | +1.719 | 4.65 | 1.04 |
| Mg3 | 1 | 0.108 0.859 0.216 | 2 | 0.277 | +1.723 | 4.65 | 1.04 |
| Mg4 | 1 | 0.992 0.843 0.984 | 2 | 0.281 | +1.719 | 4.65 | 1.04 |
| Mg5 | 1 | 0.866 0.385 0.733 | 2 | 0.277 | +1.723 | 4.64 | 1.03 |
| Zn1 | 1 | 0.668 0.358 0.336 | 12 | 10.524 | +1.476 | 8.66 | 1.27 |
| Zn2 | 1 | 0.753 0.301 0.506 | 12 | 10.700 | +1.300 | 10.21 | 1.35 |
| Zn3 | 1 | 0.306 0.872 0.612 | 12 | 10.525 | +1.475 | 8.66 | 1.27 |
| Zn4 | 1 | 0.221 0.798 0.443 | 12 | 10.700 | +1.300 | 10.20 | 1.35 |
| O1 | 1 | 0.261 0.066 0.521 | 6 | 7.238 | -1.238 | 12.25 | 1.43 |
| O2 | 1 | 0.714 0.561 0.428 | 6 | 7.238 | -1.238 | 12.24 | 1.43 |
| F1 | 1 | 0.788 0.613 0.576 | 7 | 7.778 | -0.778 | 12.18 | 1.43 |
| F2 | 1 | 0.186 0.103 0.372 | 7 | 7.779 | -0.779 | 12.18 | 1.43 |
| F3 | 1 | 0.629 0.067 0.258 | 7 | 7.824 | -0.824 | 13.19 | 1.47 |
| F4 | 1 | 0.514 0.051 0.027 | 7 | 7.861 | -0.861 | 14.62 | 1.52 |
| F5 | 1 | 0.467 0.662 0.935 | 7 | 7.858 | -0.858 | 15.25 | 1.54 |
| F6 | 1 | 0.903 0.680 0.806 | 7 | 7.860 | -0.860 | 14.57 | 1.52 |
| F7 | 1 | 0.146 0.576 0.292 | 7 | 7.798 | -0.798 | 13.13 | 1.46 |
| F8 | 1 | 0.072 0.152 0.144 | 7 | 7.861 | -0.861 | 13.90 | 1.49 |
| F9 | 1 | 0.949 0.073 0.897 | 7 | 7.859 | -0.859 | 15.33 | 1.54 |
| F10 | 1 | 0.345 0.590 0.691 | 7 | 7.824 | -0.824 | 13.23 | 1.47 |
| F11 | 1 | 0.828 0.095 0.656 | 7 | 7.798 | -0.798 | 13.13 | 1.46 |
| F12 | 1 | 0.586 0.652 0.173 | 7 | 7.861 | -0.861 | 14.08 | 1.50 |
| F13 | 1 | 0.028 0.550 0.055 | 7 | 7.861 | -0.861 | 14.38 | 1.51 |
| F14 | 1 | 0.388 0.181 0.776 | 7 | 7.860 | -0.860 | 14.46 | 1.51 |

For an error bar the charges were found again in r²SCAN with lighter settings: 500 eV, a 4×3×1 mesh, a grid of 48×72×270 points and no rVV10.

```
* Integrated atomic properties
# Integrable properties 1 to 4
# Id   cp   ncp   Name  Z   mult     Volume            Pop             Lap          electrons
  1    1    1      O    8   --   8.26636904E+01  9.21131803E+00  6.85810375E-03  7.23931822E+00
  2    2    2      O    8   --   8.25927564E+01  9.19596562E+00  2.19061607E-02  7.23908887E+00
  3    3    3      F    9   --   8.21654467E+01  9.76642495E+00 -1.03222464E-03  7.77927495E+00
  4    4    4      F    9   --   8.21892454E+01  9.71831203E+00 -8.14031463E-03  7.77978372E+00
  5    5    5      F    9   --   8.88628958E+01  9.86317938E+00 -1.59879938E-01  7.82339781E+00
  6    6    6      F    9   --   9.84704743E+01  9.82068708E+00  1.05375554E-02  7.86031539E+00
  7    7    7      F    9   --   1.02931555E+02  9.82784678E+00  4.01100480E-02  7.85878092E+00
  8    8    8      F    9   --   9.81346500E+01  9.84201065E+00 -8.94287348E-03  7.85970841E+00
  9    9    9      F    9   --   8.85871729E+01  9.83331341E+00  2.13554721E-02  7.79876474E+00
  10   10   10     F    9   --   9.37720150E+01  9.90068421E+00  5.75918870E-02  7.86092180E+00
  11   11   11     F    9   --   1.03530077E+02  9.83222869E+00  7.50750720E-02  7.85947110E+00
  12   12   12     F    9   --   8.91672723E+01  9.75354085E+00 -4.30902494E-02  7.82433865E+00
  13   13   13     F    9   --   8.85103824E+01  9.84906554E+00  5.31011722E-02  7.79834844E+00
  14   14   14     F    9   --   9.49365989E+01  9.87384738E+00  1.19726633E-01  7.86034741E+00
  15   15   15     F    9   --   9.69712023E+01  9.86784478E+00 -5.07381263E-02  7.86043975E+00
  16   16   16     F    9   --   9.75218141E+01  9.83530476E+00  3.07636207E-03  7.85970671E+00
  17   17   17     Mg   12  --   3.14510712E+01  1.01884821E+01  1.22095457E-02  2.78408975E-01
  18   18   18     Mg   12  --   3.14630155E+01  1.03350992E+01 -6.03257459E-02  2.81152181E-01
  19   19   19     Mg   12  --   3.15289364E+01  1.01382147E+01 -1.19850209E-01  2.77882606E-01
  20   20   20     Mg   12  --   3.14745510E+01  1.00385606E+01 -3.07368173E-02  2.81144734E-01
  21   21   21     Mg   12  --   3.15030524E+01  1.01213260E+01  2.14410014E-02  2.77992917E-01
  22   22   22     Zn   30  --   5.84617830E+01  2.98242516E+01  5.59630463E-02  1.05214232E+01
  23   23   23     Zn   30  --   6.89910313E+01  2.75449147E+01 -4.73929214E-02  1.06993133E+01
  24   24   24     Zn   30  --   5.84737119E+01  2.73735605E+01  5.40211905E-03  1.05216005E+01
  25   25   25     Zn   30  --   6.89605488E+01  2.71601056E+01  2.57752410E-02  1.06990681E+01
------------------------------------------------------------------------------------------------
  Sum                            1.88331495E+03  3.18716089E+02 -3.89315316E-12  1.67999993E+02
```

critic2 took 4.2 s, reading the grids included, with 16 threads (Intel(R) Xeon(R) Processor).

Then they were found with those settings in the hybrid HSE06.

```
       N       E                     dE             d eps       ncg     rms          rms(c)
DAV:   1    -0.148483449920E+03   -0.14848E+03   -0.10527E+00  2420   0.616E+01    0.598E-01
DAV:   2    -0.148532998050E+03   -0.49548E-01   -0.47972E-01  2102   0.586E+00    0.589E-01
DAV:   3    -0.148532476709E+03    0.52134E-03   -0.15815E-02  1864   0.342E+00    0.424E-01
DAV:   4    -0.148531744211E+03    0.73250E-03   -0.49350E-03  1412   0.198E+00    0.284E-01
DAV:   5    -0.148531621570E+03    0.12264E-03   -0.12622E-03   890   0.723E-01    0.203E-01
DAV:   6    -0.148531618274E+03    0.32963E-05   -0.11352E-03   860   0.321E-01    0.145E-01
DAV:   7    -0.148531592679E+03    0.25595E-04   -0.36813E-04   728   0.226E-01    0.105E-01
DAV:   8    -0.148531571106E+03    0.21573E-04   -0.18077E-04   704   0.241E-01    0.811E-02
DAV:   9    -0.148531564291E+03    0.68148E-05   -0.22940E-04   686   0.156E-01    0.585E-02
DAV:  10    -0.148531556038E+03    0.82529E-05   -0.10041E-04   686   0.261E-01    0.457E-02
DAV:  11    -0.148531555335E+03    0.70375E-06   -0.12847E-04   678   0.107E-01    0.347E-02
DAV:  12    -0.148531554894E+03    0.44054E-06   -0.78730E-05   674   0.134E-01    0.267E-02
DAV:  13    -0.148531550962E+03    0.39322E-05   -0.37723E-05   662   0.144E-01    0.202E-02
DAV:  14    -0.148531549205E+03    0.17570E-05   -0.45324E-05   662   0.773E-02
   1 F= -.14853155E+03 E0= -.14853155E+03  d E =-.327426E-21
```

```
* Integrated atomic properties
# Integrable properties 1 to 4
# Id   cp   ncp   Name  Z   mult     Volume            Pop             Lap          electrons
  1    1    1      O    8   --   8.33708653E+01  9.22537941E+00  1.16270850E-02  7.25368635E+00
  2    2    2      O    8   --   8.32993068E+01  9.21001866E+00  3.74708926E-02  7.25340281E+00
  3    3    3      F    9   --   8.26439926E+01  9.77550219E+00 -1.82745151E-03  7.78878302E+00
  4    4    4      F    9   --   8.26679536E+01  9.72746502E+00 -7.78877798E-03  7.78928585E+00
  5    5    5      F    9   --   8.89606354E+01  9.86556872E+00 -1.62417719E-01  7.82599488E+00
  6    6    6      F    9   --   9.84005956E+01  9.81916250E+00  5.16997491E-03  7.85839729E+00
  7    7    7      F    9   --   1.02930346E+02  9.82657112E+00  4.40429491E-02  7.85697990E+00
  8    8    8      F    9   --   9.80559892E+01  9.84047712E+00 -6.32454905E-03  7.85783265E+00
  9    9    9      F    9   --   8.89008789E+01  9.83903359E+00  2.17974628E-02  7.80480774E+00
  10   10   10     F    9   --   9.37150024E+01  9.89913884E+00  5.99585688E-02  7.85921219E+00
  11   11   11     F    9   --   1.03523846E+02  9.83093115E+00  6.90273509E-02  7.85764659E+00
  12   12   12     F    9   --   8.92647405E+01  9.75598312E+00 -4.62867807E-02  7.82695524E+00
  13   13   13     F    9   --   8.88201396E+01  9.85481538E+00  5.54715583E-02  7.80444385E+00
  14   14   14     F    9   --   9.49071821E+01  9.87263825E+00  1.20940167E-01  7.85904778E+00
  15   15   15     F    9   --   9.69041308E+01  9.86621349E+00 -4.65099830E-02  7.85845309E+00
  16   16   16     F    9   --   9.74788802E+01  9.83400206E+00  1.49610050E-02  7.85816904E+00
  17   17   17     Mg   12  --   3.15270745E+01  1.01917043E+01  9.07019029E-03  2.81106407E-01
  18   18   18     Mg   12  --   3.15331278E+01  1.03383816E+01 -6.74843469E-02  2.83872080E-01
  19   19   19     Mg   12  --   3.16024169E+01  1.01414051E+01 -1.24619710E-01  2.80681051E-01
  20   20   20     Mg   12  --   3.15455633E+01  1.00418374E+01 -3.02315283E-02  2.83864929E-01
  21   21   21     Mg   12  --   3.15747894E+01  1.01245330E+01  2.05301853E-02  2.80790286E-01
  22   22   22     Zn   30  --   5.77380245E+01  2.98072810E+01  4.03998036E-02  1.05049799E+01
  23   23   23     Zn   30  --   6.81150642E+01  2.75282818E+01 -5.00222555E-02  1.06833937E+01
  24   24   24     Zn   30  --   5.77507401E+01  2.73565591E+01  2.41533324E-03  1.05051139E+01
  25   25   25     Zn   30  --   6.80836653E+01  2.71434238E+01  3.06305753E-02  1.06830929E+01
------------------------------------------------------------------------------------------------
  Sum                            1.88331495E+03  3.18716308E+02 -1.55009339E-12  1.67999993E+02
```

The error bar is the root of the sum of the squares of the two changes in each element's mean. It covers the settings and the choice between these two functionals, and not the choice of how to divide space.

| Element | First run (e) | Lighter settings (e) | HSE06 (e) | ± |
| --- | --- | --- | --- | --- |
| Mg | +1.721 | +1.721 | +1.718 | 0.003 |
| Zn | +1.388 | +1.390 | +1.406 | 0.016 |
| O | -1.238 | -1.239 | -1.254 | 0.014 |
| F | -0.834 | -0.835 | -0.836 | 0.002 |

Hirshfeld's rule divides space otherwise. It shares the density at each point among the atoms in proportion to their free, neutral densities, and usually gives smaller charges. Here it was applied to the smooth valence density of the first run.

```
* Integrated atomic properties
# Integrable properties 1 to 4
# Id   cp   ncp   Name  Z   mult     Volume            Pop             Lap          electrons
  1    1    1      O    8   --   5.16091447E+01  8.37028379E+00 -1.96816333E+00  6.33641863E+00
  2    2    2      O    8   --   5.15925302E+01  8.32306793E+00 -1.96582762E+00  6.33625790E+00
  3    3    3      F    9   --   5.53617966E+01  9.21099862E+00 -2.20519218E+00  7.21427545E+00
  4    4    4      F    9   --   5.53418355E+01  9.21594276E+00 -2.20489560E+00  7.21448150E+00
  5    5    5      F    9   --   5.69357637E+01  9.20932565E+00 -2.42396526E+00  7.18943887E+00
  6    6    6      F    9   --   5.82905840E+01  9.26837353E+00 -2.64262681E+00  7.16390319E+00
  7    7    7      F    9   --   6.24259537E+01  9.26227033E+00 -2.53714187E+00  7.18032254E+00
  8    8    8      F    9   --   5.83953410E+01  9.20565993E+00 -2.62332567E+00  7.16624931E+00
  9    9    9      F    9   --   5.71857773E+01  9.24463372E+00 -2.33062628E+00  7.19332240E+00
  10   10   10     F    9   --   5.69539224E+01  9.21428215E+00 -2.62281059E+00  7.16854549E+00
  11   11   11     F    9   --   6.25765919E+01  9.24864189E+00 -2.53612626E+00  7.18076793E+00
  12   12   12     F    9   --   5.69777917E+01  9.21553418E+00 -2.42772364E+00  7.18928954E+00
  13   13   13     F    9   --   5.71933089E+01  9.17467552E+00 -2.32732531E+00  7.19378778E+00
  14   14   14     F    9   --   5.75870227E+01  9.24029438E+00 -2.61077407E+00  7.17153421E+00
  15   15   15     F    9   --   5.75720246E+01  9.21377246E+00 -2.64454526E+00  7.16193183E+00
  16   16   16     F    9   --   5.81544391E+01  9.18491115E+00 -2.61341568E+00  7.16734113E+00
  17   17   17     Mg   12  --   1.07948052E+02  1.15616188E+01  5.28130514E+00  1.66879325E+00
  18   18   18     Mg   12  --   1.13169505E+02  1.16544456E+01  5.21501037E+00  1.66602848E+00
  19   19   19     Mg   12  --   1.08064365E+02  1.17020294E+01  5.44691387E+00  1.69829877E+00
  20   20   20     Mg   12  --   1.12889006E+02  1.14472567E+01  5.20195546E+00  1.66293547E+00
  21   21   21     Mg   12  --   1.09810559E+02  1.15724026E+01  5.42815587E+00  1.69557598E+00
  22   22   22     Zn   30  --   1.03773142E+02  2.97719685E+01  3.62230169E+00  1.15576593E+01
  23   23   23     Zn   30  --   1.04855664E+02  3.02606577E+01  2.42564892E+00  1.16324575E+01
  24   24   24     Zn   30  --   1.03796032E+02  2.82995179E+01  3.62850397E+00  1.15577650E+01
  25   25   25     Zn   30  --   1.04854797E+02  2.91342008E+01  2.43469016E+00  1.16326187E+01
------------------------------------------------------------------------------------------------
  Sum                            1.88331495E+03  3.21206766E+02  4.16053858E-11  1.68000000E+02
```

critic2 took 10.4 s, reading the grids included, with 16 threads (AMD EPYC).

| Element | Valence | Mean N | Hirshfeld charge (e) | Bader charge (e) |
| --- | --- | --- | --- | --- |
| Mg | 2 | 1.678 | +0.322 | +1.721 |
| Zn | 12 | 11.595 | +0.405 | +1.388 |
| O | 6 | 6.336 | -0.336 | -1.238 |
| F | 7 | 7.182 | -0.182 | -0.834 |

The nominal charges are oxidation states that were assumed with the composition, and not calculated, so they need not be this structure's. Against them the mean Bader charges are Mg +1.72 for +2 (86%), Zn +1.39 for +2 (69%), O -1.24 for -2 (62%) and F -0.83 for -1 (83%).

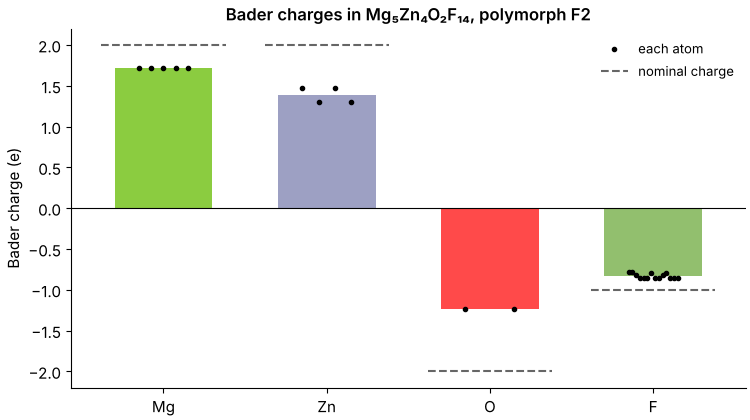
The Bader charge of each atom (dots) and each element's mean (bars), with the assumed nominal charges (dashed).

Neighbours are pairs with no third atom in the sphere that they span, and within 1.2 times either atom's nearest distance, with each distance scaled by the two covalent radii. A contact with under a fifth of the density of the densest one between the same elements is left out, as is one whose line dips twice. Along each pair's straight line the density of all electrons was interpolated, and its least value found. That lies close to the bond critical point of an unbent bond. It is low where closed shells touch, and higher where electrons are shared. Its place divides the distance into two radii.

| Pair | Distance (Å) | In the cell | Least density (e/Å³) | First radius (Å) | Second radius (Å) |
| --- | --- | --- | --- | --- | --- |
| Zn4–O2 | 1.921 | 2 | 0.678 | 0.94 | 0.98 |
| Zn2–O1 | 1.922 | 2 | 0.677 | 0.94 | 0.98 |
| Zn2–O2 | 1.953 | 1 | 0.631 | 0.96 | 1.00 |
| Zn4–O1 | 1.953 | 1 | 0.630 | 0.96 | 1.00 |
| Zn1–O2 | 1.992 | 1 | 0.570 | 0.98 | 1.02 |
| Zn3–O1 | 1.993 | 1 | 0.570 | 0.98 | 1.02 |
| Zn4–F2 | 1.980 | 1 | 0.504 | 0.97 | 1.01 |
| Zn2–F1 | 1.981 | 1 | 0.503 | 0.97 | 1.01 |
| Zn1–F3 | 2.017 | 1 | 0.461 | 0.99 | 1.03 |
| Zn3–F10 | 2.018 | 1 | 0.460 | 0.99 | 1.03 |
| Zn1–F7 | 2.044 | 2 | 0.436 | 1.00 | 1.04 |
| Zn3–F11 | 2.045 | 2 | 0.436 | 1.00 | 1.04 |
| Zn3–F1 | 2.075 | 2 | 0.402 | 1.02 | 1.06 |
| Zn1–F2 | 2.076 | 2 | 0.401 | 1.02 | 1.06 |
| Mg4–F13 | 1.956 | 1 | 0.310 | 0.86 | 1.10 |
| Mg2–F14 | 1.960 | 1 | 0.306 | 0.86 | 1.10 |
| Mg5–F6 | 1.963 | 1 | 0.305 | 0.86 | 1.10 |
| Mg1–F4 | 1.964 | 1 | 0.304 | 0.86 | 1.10 |
| Mg3–F8 | 1.970 | 1 | 0.299 | 0.87 | 1.10 |
| Mg1–F12 | 1.976 | 1 | 0.293 | 0.87 | 1.11 |
| Mg3–F7 | 1.988 | 1 | 0.281 | 0.87 | 1.11 |
| Mg5–F11 | 1.988 | 1 | 0.280 | 0.87 | 1.11 |
| Mg2–F5 | 1.992 | 1 | 0.288 | 0.88 | 1.12 |
| Mg3–F3 | 1.994 | 2 | 0.281 | 0.88 | 1.12 |
| Mg4–F9 | 1.995 | 1 | 0.286 | 0.88 | 1.12 |
| Mg5–F10 | 1.995 | 2 | 0.280 | 0.88 | 1.12 |
| Mg4–F5 | 1.999 | 2 | 0.283 | 0.88 | 1.12 |
| Mg1–F8 | 2.001 | 2 | 0.275 | 0.88 | 1.12 |
| Mg2–F9 | 2.001 | 2 | 0.281 | 0.88 | 1.12 |
| Mg2–F6 | 2.002 | 2 | 0.274 | 0.88 | 1.12 |
| Mg1–F13 | 2.004 | 2 | 0.273 | 0.88 | 1.12 |
| Mg5–F14 | 2.005 | 2 | 0.272 | 0.88 | 1.12 |
| Mg3–F12 | 2.006 | 2 | 0.272 | 0.88 | 1.12 |
| Mg4–F4 | 2.006 | 2 | 0.272 | 0.88 | 1.12 |

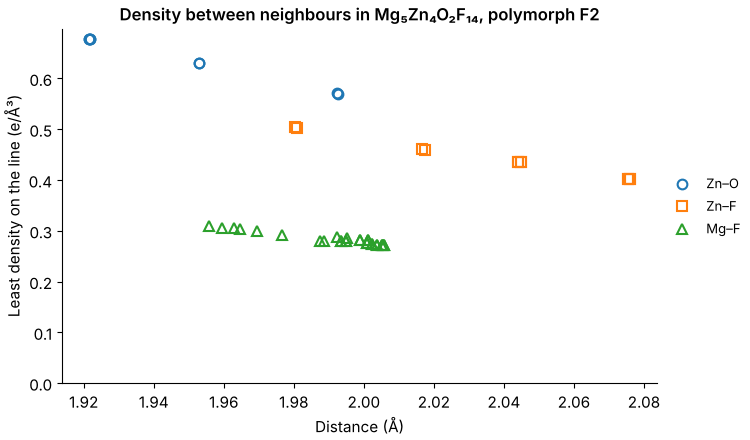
The least electron density on the straight line between each pair of neighbours, against their distance.

This is the density in e/Å³ along the densest contact of each pair of elements, against the share of the way from the first atom to the second.

| Share | Zn–O, 1.92 Å | Zn–F, 1.98 Å | Mg–F, 1.96 Å |
| --- | --- | --- | --- |
| 0.15 | 45.2 | 42.3 | 19 |
| 0.20 | 21.9 | 19.7 | 8.18 |
| 0.25 | 9.33 | 8.2 | 3.36 |
| 0.30 | 3.99 | 3.46 | 1.4 |
| 0.35 | 1.86 | 1.59 | 0.632 |
| 0.40 | 1.02 | 0.846 | 0.363 |
| 0.45 | 0.729 | 0.566 | 0.31 |
| 0.50 | 0.683 | 0.505 | 0.375 |
| 0.55 | 0.793 | 0.589 | 0.539 |
| 0.60 | 1.06 | 0.832 | 0.843 |
| 0.65 | 1.52 | 1.31 | 1.38 |
| 0.70 | 2.25 | 2.16 | 2.29 |
| 0.75 | 3.36 | 3.62 | 3.83 |
| 0.80 | 4.88 | 6.03 | 6.33 |
| 0.85 | 6.81 | 9.46 | 9.85 |

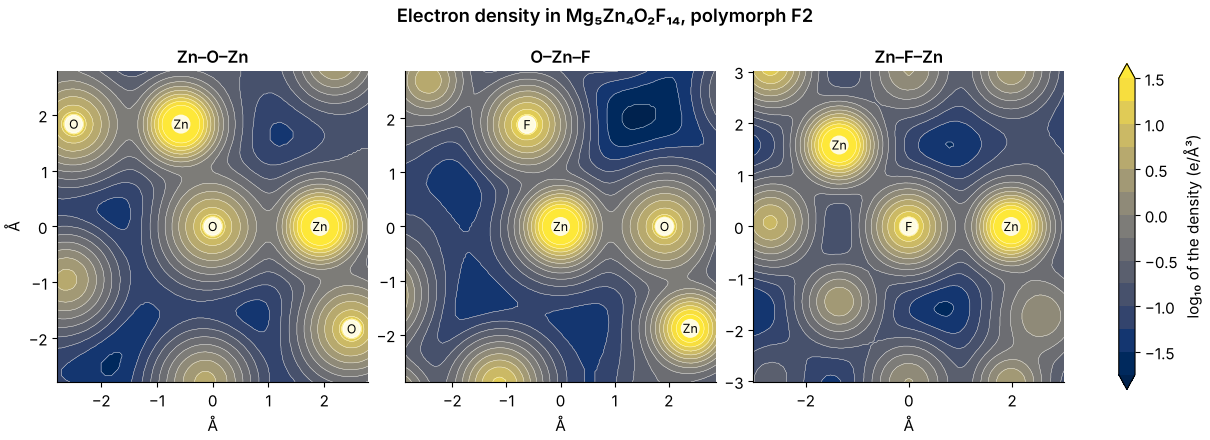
The density of all electrons in planes through Zn–O–Zn, O–Zn–F and Zn–F–Zn, with contours a quarter of a decade apart. Atoms within 0.35 Å of a plane are labelled.

The electron localisation function, ELF, is near 1 where electrons pair, 0.5 in a uniform gas, and near 0 between closed shells. It was found from the smooth valence orbitals on a grid of 20×28×120 points, so it is only qualitative near a nucleus, and means nothing inside the cores. These are its values along the same lines.

| Share | Zn–O | Zn–F | Mg–F |
| --- | --- | --- | --- |
| 0.25 | 0.03 | 0.03 | 0.04 |
| 0.30 | 0.08 | 0.08 | 0.11 |
| 0.35 | 0.13 | 0.12 | 0.24 |
| 0.40 | 0.16 | 0.13 | 0.40 |
| 0.45 | 0.18 | 0.11 | 0.55 |
| 0.50 | 0.26 | 0.13 | 0.65 |
| 0.55 | 0.46 | 0.28 | 0.74 |
| 0.60 | 0.69 | 0.54 | 0.80 |
| 0.65 | 0.82 | 0.75 | 0.83 |
| 0.70 | 0.85 | 0.82 | 0.85 |
| 0.75 | 0.82 | 0.82 | 0.84 |

| Pair | Mean ELF where the density is least |
| --- | --- |
| Zn–O | 0.22 |
| Zn–F | 0.10 |
| Mg–F | 0.50 |

Only the outer shell of Mg counts in this ELF, which raises it beside that element even where a bond is ionic. A high value there doesn't show covalent bonding.

Its maxima above 0.6 that lie over 0.45 Å from every nucleus mark bonding pairs, lone pairs, or the closed outer shell of an anion or a cation. One this close to a heavy atom can lie inside its core. In a void with almost no density the function is unreliable. Those over 0.5 Å beyond the nearest atom's covalent radius aren't listed. This is the highest beside each site.

| Nearest site | ELF | Fractional position | Distance (Å) | Next nearest | Its distance (Å) |
| --- | --- | --- | --- | --- | --- |
| O2 | 0.86 | 0.700 0.500 0.400 | 0.60 | Zn1 | 1.39 |
| F2 | 0.85 | 0.200 0.036 0.350 | 0.54 | Zn1 | 2.12 |
| O1 | 0.85 | 0.300 0.036 0.550 | 0.58 | Zn3 | 1.44 |
| F1 | 0.85 | 0.800 0.536 0.600 | 0.59 | Zn2 | 2.11 |
| F9 | 0.85 | 0.950 0.179 0.908 | 0.53 | Mg4 | 2.15 |
| F5 | 0.85 | 0.450 0.536 0.933 | 0.59 | Mg4 | 2.28 |
| F7 | 0.85 | 0.150 0.679 0.308 | 0.57 | Mg3 | 1.98 |
| F14 | 0.85 | 0.400 0.107 0.800 | 0.58 | Mg2 | 1.38 |
| F8 | 0.85 | 0.100 0.071 0.167 | 0.59 | Mg3 | 1.39 |
| F6 | 0.85 | 0.900 0.607 0.783 | 0.55 | Mg5 | 1.42 |
| F12 | 0.85 | 0.550 0.571 0.150 | 0.58 | Mg1 | 1.41 |
| F10 | 0.85 | 0.350 0.679 0.708 | 0.53 | Zn3 | 2.07 |
| F11 | 0.85 | 0.800 0.179 0.633 | 0.60 | Zn3 | 2.11 |
| F4 | 0.85 | 0.550 0.143 0.050 | 0.61 | Mg1 | 1.36 |
| F3 | 0.85 | 0.450 0.036 0.250 | 0.58 | Mg3 | 1.45 |
| F13 | 0.85 | 0.000 0.643 0.033 | 0.61 | Mg4 | 1.35 |

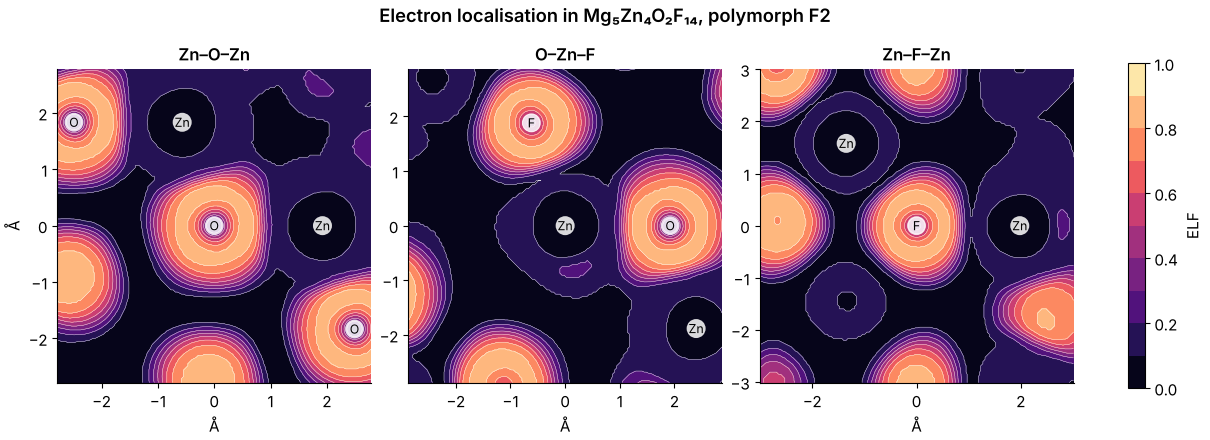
The electron localisation function of the valence electrons in planes through Zn–O–Zn, O–Zn–F and Zn–F–Zn. Atoms within 0.35 Å of a plane are labelled, and values inside their cores mean nothing. Any specks or ragged edges where the density is low are numerical noise.

VASP averages an electron's electrostatic energy in the smooth density over a small sphere round each nucleus. Between atoms of one element, a lower energy tends to bind the core electrons more tightly. It isn't a core level, which also feels exchange and correlation, and the true shape of the atom's own shells inside its sphere. So calculated core levels can split by more or less. These are VASP's values in eV, with the atoms in order of atomic number.

```
 average (electrostatic) potential at core
       1-121.3446       2-121.3481       3-119.8860       4-119.8802       5-119.5901
       6-119.4403       7-118.9913       8-119.4399       9-119.8275      10-119.4909
      11-118.9990      12-119.5912      13-119.8220      14-119.5416      15-119.5230
      16-119.5653      17 -40.2637      18 -40.1097      19 -40.3347      20 -40.1040
      21 -40.3229      22 -69.8068      23 -69.9475      24 -69.8074      25 -69.9462
```

| Site | Energy at the core (eV) | Below the element's mean (eV) | Madelung potential of the Bader charges (V) | Of the nominal charges (V) |
| --- | --- | --- | --- | --- |
| Mg1 | -40.264 | +0.04 | -19.18 | -22.48 |
| Mg2 | -40.110 | -0.12 | -18.95 | -22.26 |
| Mg3 | -40.335 | +0.11 | -19.03 | -22.35 |
| Mg4 | -40.104 | -0.12 | -18.95 | -22.27 |
| Mg5 | -40.323 | +0.10 | -19.08 | -22.41 |
| Zn1 | -69.807 | -0.07 | -16.39 | -21.93 |
| Zn2 | -69.948 | +0.07 | -14.04 | -21.97 |
| Zn3 | -69.807 | -0.07 | -16.38 | -21.92 |
| Zn4 | -69.946 | +0.07 | -14.05 | -21.98 |
| O1 | -121.345 | 0.00 | +16.45 | +25.64 |
| O2 | -121.348 | 0.00 | +16.45 | +25.65 |
| F1 | -119.886 | +0.34 | +9.67 | +13.08 |
| F2 | -119.880 | +0.34 | +9.66 | +13.07 |
| F3 | -119.590 | +0.05 | +10.10 | +12.39 |
| F4 | -119.440 | -0.10 | +10.75 | +12.28 |
| F5 | -118.991 | -0.55 | +10.24 | +11.70 |
| F6 | -119.440 | -0.10 | +10.75 | +12.29 |
| F7 | -119.828 | +0.29 | +9.77 | +12.52 |
| F8 | -119.491 | -0.05 | +10.81 | +12.35 |
| F9 | -118.999 | -0.54 | +10.24 | +11.69 |
| F10 | -119.591 | +0.05 | +10.10 | +12.38 |
| F11 | -119.822 | +0.28 | +9.77 | +12.52 |
| F12 | -119.542 | 0.00 | +10.82 | +12.37 |
| F13 | -119.523 | -0.02 | +10.78 | +12.31 |
| F14 | -119.565 | +0.02 | +10.80 | +12.35 |

The Madelung potentials are Ewald sums over point charges at the other nuclei. A higher one binds electrons more tightly, but it leaves out the atom's own charge and the shapes of its neighbours, so it need not follow small shifts. Their energy, E = ½ Σ qV, is -8.20 eV per atom with the Bader charges and -13.50 with the nominal ones.

## Thermal expansion and heat capacity of polymorph F2

The phonons here are calculated in the learned interatomic potential that was used for the structure search.

A harmonic crystal doesn't expand. A real one does because its frequencies change with strain, so that straining it can lower the phonons' free energy at the cost of some elastic energy. Two routes are taken. The first expands to first order about the static structure, which gives every direction. The second finds the least of the free energy over several volumes, which also gives the bulk modulus against temperature, but it keeps the static shape of the cell at each volume. Neither includes the change of frequency that the phonons' own amplitudes bring.

Polymorph F2 is an ensemble of orderings, and the values are those of ordering F2-1 (Cm, 25 atoms) alone. It stands for 97% of the weight at 300 K, which is its own and that of any other orderings that weren't calculated and are assigned to it. It is periodic, so disorder among the sites isn't included.

### Polymorph F2

The ordering (Cm, 25 atoms) was taken from DFT and relaxed again in the learned potential, since phonons need a structure at rest in the forces that are used. Its volume went from 11.163 to 11.199 Å³ per atom, a change of 0.3%, and the furthest that an atom moved within the cell was 0.028 Å. The conventional cell is then a = 38.636, b = 3.099 and c = 4.677 Å, with α = 90.0°, β = 90.7° and γ = 90.0°.

The force constants come from moving each of the 25 atoms of the primitive cell by ±0.02 Å along three axes, in a supercell of 2925 atoms. On a mesh of 18×12×2 wave vectors, which avoids Γ, the frequencies reach 19.11 THz and average 9.44 THz. The lowest is 0.23 THz, so none on this mesh is imaginary.

The softest interpolated modes were calculated again in supercells that hold their wave vectors, which are given in the conventional cell's reciprocal axes.

| q | Atoms in the supercell | Lowest mode as interpolated (THz) | Calculated directly (THz) |
| --- | --- | --- | --- |
| (2/3, 0, 0) | 75 | 0.42i | 0.48 |
| (1, 0, 0) | 50 | 0.38i | 0.58 |

The mesh's modes are spread as follows, per atom of the crystal. Each mode is divided among the elements by their shares of its kinetic energy.

| Frequency (THz) | All | O | F | Mg | Zn |
| --- | --- | --- | --- | --- | --- |
| 0.00 to 0.64 | 0.0015 | 0.0001 | 0.0006 | 0.0002 | 0.0006 |
| 0.64 to 1.27 | 0.0048 | 0.0002 | 0.0017 | 0.0008 | 0.0021 |
| 1.27 to 1.91 | 0.0176 | 0.0008 | 0.0058 | 0.0025 | 0.0085 |
| 1.91 to 2.55 | 0.0474 | 0.0022 | 0.0129 | 0.0053 | 0.0270 |
| 2.55 to 3.19 | 0.0896 | 0.0040 | 0.0242 | 0.0095 | 0.0519 |
| 3.19 to 3.82 | 0.1065 | 0.0039 | 0.0395 | 0.0126 | 0.0506 |
| 3.82 to 4.46 | 0.1481 | 0.0041 | 0.0663 | 0.0192 | 0.0585 |
| 4.46 to 5.10 | 0.1591 | 0.0024 | 0.0878 | 0.0241 | 0.0448 |
| 5.10 to 5.73 | 0.1706 | 0.0015 | 0.1120 | 0.0207 | 0.0365 |
| 5.73 to 6.37 | 0.1543 | 0.0010 | 0.1010 | 0.0227 | 0.0296 |
| 6.37 to 7.01 | 0.1346 | 0.0010 | 0.0796 | 0.0250 | 0.0291 |
| 7.01 to 7.65 | 0.1352 | 0.0012 | 0.0852 | 0.0264 | 0.0223 |
| 7.65 to 8.28 | 0.1417 | 0.0017 | 0.0792 | 0.0243 | 0.0366 |
| 8.28 to 8.92 | 0.1572 | 0.0011 | 0.1118 | 0.0236 | 0.0208 |
| 8.92 to 9.56 | 0.1478 | 0.0006 | 0.1092 | 0.0250 | 0.0130 |
| 9.56 to 10.20 | 0.1072 | 0.0006 | 0.0814 | 0.0204 | 0.0048 |
| 10.20 to 10.83 | 0.1261 | 0.0011 | 0.0859 | 0.0348 | 0.0043 |
| 10.83 to 11.47 | 0.1291 | 0.0011 | 0.0897 | 0.0340 | 0.0042 |
| 11.47 to 12.11 | 0.1126 | 0.0019 | 0.0740 | 0.0332 | 0.0036 |
| 12.11 to 12.74 | 0.1439 | 0.0028 | 0.0920 | 0.0453 | 0.0038 |
| 12.74 to 13.38 | 0.1176 | 0.0031 | 0.0707 | 0.0416 | 0.0023 |
| 13.38 to 14.02 | 0.0904 | 0.0038 | 0.0539 | 0.0311 | 0.0015 |
| 14.02 to 14.66 | 0.1078 | 0.0116 | 0.0562 | 0.0377 | 0.0022 |
| 14.66 to 15.29 | 0.1070 | 0.0299 | 0.0527 | 0.0198 | 0.0046 |
| 15.29 to 15.93 | 0.0911 | 0.0269 | 0.0417 | 0.0180 | 0.0044 |
| 15.93 to 16.57 | 0.0885 | 0.0367 | 0.0308 | 0.0171 | 0.0039 |
| 16.57 to 17.20 | 0.0639 | 0.0290 | 0.0195 | 0.0134 | 0.0020 |
| 17.20 to 17.84 | 0.0387 | 0.0186 | 0.0098 | 0.0081 | 0.0023 |
| 17.84 to 18.48 | 0.0381 | 0.0281 | 0.0041 | 0.0030 | 0.0029 |
| 18.48 to 19.12 | 0.0220 | 0.0188 | 0.0010 | 0.0007 | 0.0016 |

#### Heat capacity and entropy

With x = hν/kT, a mode adds k·x²eˣ/(eˣ − 1)² to the heat capacity, k[x/(eˣ − 1) − ln(1 − e⁻ˣ)] to the entropy, and hν/2 + kT ln(1 − e⁻ˣ) to the free energy. These are averaged over the mesh, and given per atom. The mean square frequency is 107.78 THz², which corresponds to a Debye temperature of (h/k)·√(5⟨ν²⟩/3) = 643 K.

| T (K) | Free energy (meV) | Energy (meV) | Entropy (k) | Cv (k) | Cv (J/(g K)) |
| --- | --- | --- | --- | --- | --- |
| 0 | 58.59 | 58.59 | 0.0000 | 0.0000 | 0.0000 |
| 30 | 58.57 | 58.64 | 0.0266 | 0.0821 | 0.0250 |
| 40 | 58.53 | 58.75 | 0.0624 | 0.1762 | 0.0538 |
| 50 | 58.46 | 58.95 | 0.1140 | 0.2941 | 0.0898 |
| 75 | 58.03 | 59.94 | 0.2962 | 0.6330 | 0.1932 |
| 100 | 57.15 | 61.68 | 0.5258 | 0.9767 | 0.2981 |
| 125 | 55.75 | 64.13 | 0.7782 | 1.2911 | 0.3941 |
| 150 | 53.79 | 67.21 | 1.0383 | 1.5629 | 0.4770 |
| 200 | 48.21 | 74.90 | 1.5485 | 1.9768 | 0.6034 |
| 250 | 40.50 | 84.05 | 2.0214 | 2.2534 | 0.6878 |
| 300 | 30.85 | 94.18 | 2.4498 | 2.4389 | 0.7444 |
| 350 | 19.45 | 104.98 | 2.8359 | 2.5663 | 0.7833 |
| 400 | 6.47 | 116.25 | 3.1848 | 2.6563 | 0.8108 |
| 450 | −7.95 | 127.84 | 3.5016 | 2.7218 | 0.8308 |
| 500 | −23.67 | 139.68 | 3.7910 | 2.7706 | 0.8457 |
| 600 | −58.60 | 163.86 | 4.3025 | 2.8369 | 0.8659 |
| 700 | −97.62 | 188.50 | 4.7432 | 2.8784 | 0.8786 |
| 800 | −140.19 | 213.43 | 5.1295 | 2.9061 | 0.8870 |
| 900 | −185.90 | 238.56 | 5.4729 | 2.9253 | 0.8929 |
| 1000 | −234.42 | 263.83 | 5.7819 | 2.9392 | 0.8971 |

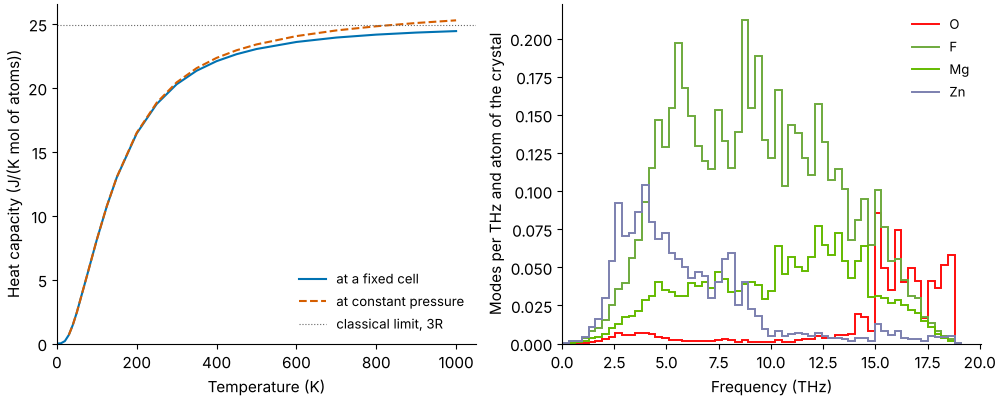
The lattice's heat capacity in F2 (left), and the density of the phonons from which it comes, divided among the elements by their shares of each mode's kinetic energy (right).

#### Stiffness

The cell was strained by ±0.6% in each of the six Voigt directions, with shears as engineering strains, and its atoms were relaxed each time. x, y and z are the Cartesian axes in which the conventional cell's unit vectors are a = (1.000, 0.000, −0.001), b = (0.000, 1.000, 0.000), c = (−0.012, 0.000, 1.000). Stresses are in GPa, and positive in tension.

| Strain | xx | yy | zz | yz | xz | xy | Energy (meV/atom) | Largest shift (Å) |
| --- | --- | --- | --- | --- | --- | --- | --- | --- |
| +xx | 0.915 | 0.417 | 0.498 | 0.000 | −0.052 | 0.000 | 0.195 | 0.007 |
| −xx | −0.939 | −0.436 | −0.521 | 0.000 | 0.056 | 0.000 | 0.199 | 0.008 |
| +yy | 0.420 | 1.183 | 0.417 | 0.000 | −0.017 | 0.000 | 0.252 | 0.006 |
| −yy | −0.433 | −1.217 | −0.428 | 0.000 | 0.017 | 0.000 | 0.257 | 0.006 |
| +zz | 0.499 | 0.416 | 0.769 | 0.000 | −0.012 | 0.000 | 0.164 | 0.011 |
| −zz | −0.521 | −0.429 | −0.780 | 0.000 | 0.010 | 0.000 | 0.166 | 0.011 |
| +yz | −0.001 | 0.001 | −0.001 | 0.271 | −0.001 | 0.000 | 0.060 | 0.009 |
| −yz | −0.001 | 0.001 | −0.001 | −0.271 | −0.001 | 0.000 | 0.060 | 0.009 |
| +xz | −0.048 | −0.016 | −0.008 | 0.000 | 0.238 | 0.000 | 0.052 | 0.034 |
| −xz | 0.060 | 0.019 | 0.014 | 0.000 | −0.229 | 0.000 | 0.051 | 0.035 |
| +xy | 0.000 | 0.001 | −0.003 | 0.000 | 0.000 | 0.262 | 0.058 | 0.014 |
| −xy | 0.000 | 0.001 | −0.003 | 0.000 | 0.000 | −0.262 | 0.058 | 0.014 |

Each column of the stiffness is the difference between two such stresses over 0.012. So C₁₁ = (0.915 − (−0.939))/0.012 = 154.5 GPa. Making the matrix symmetric and giving it the relaxed structure's symmetry changes no entry by more than 0.1 GPa.

| C (GPa) | xx | yy | zz | yz | xz | xy |
| --- | --- | --- | --- | --- | --- | --- |
| xx | 154.5 | 71.0 | 85.0 | 0.0 | −9.0 | 0.0 |
| yy | 71.0 | 200.1 | 70.4 | 0.0 | −2.8 | 0.0 |
| zz | 85.0 | 70.4 | 129.1 | 0.0 | −1.8 | 0.0 |
| yz | 0.0 | 0.0 | 0.0 | 45.1 | 0.0 | 0.0 |
| xz | −9.0 | −2.8 | −1.8 | 0.0 | 38.9 | 0.0 |
| xy | 0.0 | 0.0 | 0.0 | 0.0 | 0.0 | 43.6 |

Its least eigenvalue is 37.5 GPa, so it resists every strain. Its inverse is the compliance S, and one over the sum of S's upper left nine entries is the static bulk modulus under even pressure, 101.5 GPa.

#### Grüneisen parameters

The force constants were calculated again in each of the twelve strained cells. A mode with eigenvector e and angular frequency ω then has γᵢ = −⟨e|∂D/∂εᵢ|e⟩/(2ω²) = −∂ln ω/∂εᵢ, where D is the dynamical matrix, and its volume parameter is the mean of γ along x, y and z. The optical modes at Γ are these. Each tensor is given the relaxed structure's symmetry, since a supercell can have less. Modes within 0.005 THz share their mean. No separate long-range electric term is added to the phonons, so the splitting of longitudinal from transverse optical modes is missing at Γ and rough near it.

| Mode | THz | Mostly | γ xx | γ yy | γ zz | γ volume |
| --- | --- | --- | --- | --- | --- | --- |
| 4 | 1.53 | F 59% | −2.78 | −0.82 | −1.31 | −1.64 |
| 5 | 1.54 | Zn 46% | −0.75 | −0.87 | 1.04 | −0.20 |
| 6 | 1.82 | Zn 39% | 1.05 | −0.47 | 0.35 | 0.31 |
| 7 | 2.36 | F 42% | 1.91 | 0.70 | 1.64 | 1.42 |
| 8 | 2.94 | F 50% | 0.91 | 0.62 | 1.07 | 0.87 |
| 9 | 3.02 | Zn 64% | 0.04 | −1.24 | 0.44 | −0.25 |
| 10 | 3.14 | F 73% | −1.20 | −0.51 | −0.22 | −0.65 |
| 11 | 3.30 | F 38% | 0.74 | −0.43 | 0.53 | 0.28 |
| 12 | 3.43 | F 83% | −1.46 | −0.59 | 0.07 | −0.66 |
| 13 | 3.46 | F 53% | 1.67 | 0.91 | 0.85 | 1.14 |
| 14 | 3.62 | F 66% | −0.65 | −0.36 | 0.65 | −0.12 |
| 15 | 3.94 | Zn 77% | −0.10 | −1.71 | 0.07 | −0.58 |
| 16 | 4.54 | F 46% | 1.05 | 0.08 | 0.56 | 0.56 |
| 17 | 4.65 | Zn 58% | 0.06 | 0.27 | 0.73 | 0.35 |
| 18 | 4.76 | F 54% | 0.47 | 0.57 | 0.96 | 0.67 |
| 19 | 5.27 | F 82% | 0.90 | 0.56 | 0.37 | 0.61 |
| 20 | 5.45 | F 48% | 1.06 | 0.08 | 0.53 | 0.56 |
| 21 | 5.71 | F 50% | 0.64 | 1.11 | 0.95 | 0.90 |
| 22 | 5.80 | F 54% | 1.18 | 0.88 | 0.82 | 0.96 |
| 23 | 5.99 | Zn 63% | 0.87 | 1.12 | 0.54 | 0.84 |
| 24 | 6.35 | Mg 52% | 0.77 | −0.16 | 0.46 | 0.36 |
| 25 | 6.47 | F 55% | 0.53 | 0.10 | −0.02 | 0.20 |
| 26 | 6.79 | F 64% | 0.51 | 0.81 | −0.02 | 0.43 |
| 27 | 7.10 | F 49% | 0.34 | 1.54 | 0.92 | 0.93 |
| 28 | 7.26 | F 68% | 0.53 | 0.66 | 0.41 | 0.54 |
| 29 | 7.28 | F 95% | 1.11 | 1.96 | 1.65 | 1.57 |
| 30 | 7.28 | F 96% | 1.40 | 2.09 | 1.76 | 1.75 |
| 31 | 7.66 | F 71% | 0.61 | 0.94 | 0.90 | 0.82 |
| 32 | 7.75 | F 60% | 0.92 | 0.70 | 0.57 | 0.73 |
| 33 | 8.05 | F 69% | 0.90 | 0.69 | 0.89 | 0.83 |
| 34 | 8.40 | F 68% | 0.91 | 1.00 | 0.61 | 0.84 |
| 35 | 8.43 | F 97% | 1.38 | 2.94 | 1.09 | 1.81 |
| 36 | 8.51 | F 60% | 1.18 | 1.01 | 0.94 | 1.04 |
| 37 | 8.65 | F 97% | 1.29 | 2.68 | 1.34 | 1.77 |
| 38 | 8.67 | F 96% | 1.62 | 2.72 | 1.12 | 1.82 |
| 39 | 8.81 | F 96% | 1.91 | 2.71 | 1.04 | 1.89 |
| 40 | 8.87 | F 75% | 0.92 | 0.80 | 0.92 | 0.88 |
| 41 | 9.14 | F 50% | 1.36 | 0.86 | 1.08 | 1.10 |
| 42 | 9.35 | F 86% | 0.97 | 2.31 | 1.17 | 1.48 |
| 43 | 9.46 | F 79% | 1.40 | 2.24 | 1.64 | 1.76 |
| 44 | 9.48 | F 80% | 1.17 | 2.21 | 1.38 | 1.58 |
| 45 | 10.52 | F 51% | 1.98 | 1.19 | 1.35 | 1.51 |
| 46 | 10.69 | Mg 52% | 1.12 | 0.73 | 0.97 | 0.94 |
| 47 | 11.12 | F 60% | 1.24 | 0.79 | 1.38 | 1.13 |
| 48 | 11.39 | F 53% | 1.19 | 1.17 | 0.65 | 1.00 |
| 49 | 11.52 | F 87% | 1.16 | 0.72 | 1.01 | 0.96 |
| 50 | 11.86 | F 85% | 2.12 | 1.19 | 1.86 | 1.72 |
| 51 | 11.96 | Mg 59% | 1.33 | 3.52 | 1.07 | 1.97 |
| 52 | 12.07 | F 63% | 2.05 | 1.72 | 2.14 | 1.97 |
| 53 | 12.13 | Mg 54% | 1.39 | 3.50 | 1.15 | 2.02 |
| 54 | 12.14 | F 62% | 1.74 | 1.72 | 1.71 | 1.72 |
| 55 | 12.40 | F 51% | 1.50 | 3.30 | 1.16 | 1.99 |
| 56 | 12.53 | F 54% | 1.59 | 3.24 | 1.29 | 2.04 |
| 57 | 12.72 | F 66% | 1.84 | 1.78 | 1.79 | 1.80 |
| 58 | 12.75 | F 58% | 1.04 | 2.91 | 0.79 | 1.58 |
| 59 | 12.85 | Mg 70% | 2.02 | 1.45 | 0.90 | 1.46 |
| 60 | 13.23 | F 61% | 1.70 | 1.88 | 1.42 | 1.66 |
| 61 | 13.33 | F 56% | 1.37 | 1.89 | 1.13 | 1.46 |
| 62 | 13.63 | F 70% | 2.42 | 2.19 | 1.74 | 2.12 |
| 63 | 13.94 | F 72% | 2.74 | 1.41 | 1.98 | 2.04 |
| 64 | 14.32 | F 63% | 1.69 | 1.41 | 1.51 | 1.53 |
| 65 | 15.05 | O 79% | 0.94 | 1.99 | 1.05 | 1.33 |
| 66 | 15.06 | O 83% | 0.86 | 0.60 | 1.65 | 1.04 |
| 67 | 15.33 | F 84% | 1.62 | 1.01 | 1.35 | 1.33 |
| 68 | 16.07 | O 87% | 0.93 | 0.60 | 1.69 | 1.07 |
| 69 | 16.11 | F 68% | 1.56 | 1.06 | 1.60 | 1.41 |
| 70 | 16.43 | F 61% | 1.50 | 1.01 | 1.48 | 1.33 |
| 71 | 16.75 | O 75% | 0.96 | 1.36 | 0.83 | 1.05 |
| 72 | 17.14 | O 72% | 1.39 | 1.04 | 1.11 | 1.18 |
| 73 | 17.45 | F 52% | 1.54 | 1.08 | 1.53 | 1.39 |
| 74 | 18.12 | O 35% | 1.31 | 1.07 | 1.31 | 1.23 |
| 75 | 18.20 | F 35% | 1.31 | 1.14 | 1.38 | 1.28 |

Over the whole mesh, with the branches numbered by frequency at each wave vector:

| Branch | Range (THz) | Mean γ | Its standard deviation | Heat capacity at 300 K (k) | Mostly |
| --- | --- | --- | --- | --- | --- |
| 1 | 0.23 to 2.86 | −0.64 | 0.47 | 0.989 | Zn 73% |
| 2 | 0.56 to 3.34 | −0.57 | 0.33 | 0.986 | Zn 72% |
| 3 | 0.95 to 3.92 | −0.30 | 0.31 | 0.981 | Zn 61% |
| 4 | 1.26 to 4.01 | −0.12 | 0.28 | 0.978 | Zn 55% |
| 5 | 1.47 to 4.46 | −0.03 | 0.29 | 0.974 | Zn 42% |
| 6 | 2.11 to 4.48 | 0.01 | 0.23 | 0.972 | Zn 47% |
| 7 | 2.21 to 4.72 | −0.05 | 0.28 | 0.969 | Zn 43% |
| 8 | 2.55 to 4.85 | −0.02 | 0.29 | 0.967 | F 48% |
| 9 | 2.85 to 5.10 | −0.02 | 0.20 | 0.964 | F 52% |
| 10 | 3.18 to 5.28 | −0.07 | 0.30 | 0.961 | F 59% |
| 11 | 3.37 to 5.38 | −0.01 | 0.25 | 0.959 | F 58% |
| 12 | 3.50 to 5.43 | 0.15 | 0.23 | 0.956 | F 55% |
| 13 | 3.56 to 5.58 | 0.18 | 0.23 | 0.953 | F 56% |
| 14 | 3.87 to 5.64 | 0.15 | 0.24 | 0.950 | F 62% |
| 15 | 4.02 to 5.86 | 0.34 | 0.25 | 0.947 | F 62% |
| 16 | 4.38 to 5.99 | 0.38 | 0.20 | 0.943 | F 66% |
| 17 | 4.53 to 6.06 | 0.37 | 0.23 | 0.941 | F 66% |
| 18 | 4.64 to 6.09 | 0.37 | 0.26 | 0.938 | F 69% |
| 19 | 4.98 to 6.18 | 0.44 | 0.21 | 0.934 | F 67% |
| 20 | 5.13 to 6.33 | 0.50 | 0.22 | 0.930 | F 60% |
| 21 | 5.32 to 6.56 | 0.50 | 0.17 | 0.926 | F 62% |
| 22 | 5.58 to 6.74 | 0.51 | 0.13 | 0.922 | F 58% |
| 23 | 5.74 to 6.87 | 0.56 | 0.16 | 0.918 | F 55% |
| 24 | 5.91 to 6.96 | 0.60 | 0.17 | 0.914 | F 58% |
| 25 | 6.05 to 7.42 | 0.59 | 0.18 | 0.909 | F 62% |
| 26 | 6.19 to 7.52 | 0.68 | 0.21 | 0.904 | F 61% |
| 27 | 6.36 to 7.66 | 0.78 | 0.14 | 0.898 | F 58% |
| 28 | 6.64 to 7.91 | 0.83 | 0.11 | 0.893 | F 57% |
| 29 | 6.76 to 8.05 | 0.92 | 0.23 | 0.887 | F 60% |
| 30 | 7.11 to 8.16 | 0.99 | 0.21 | 0.883 | F 56% |
| 31 | 7.35 to 8.28 | 1.01 | 0.20 | 0.878 | F 57% |
| 32 | 7.46 to 8.56 | 1.10 | 0.19 | 0.873 | F 62% |
| 33 | 7.57 to 8.69 | 1.20 | 0.21 | 0.867 | F 64% |
| 34 | 7.79 to 8.84 | 1.28 | 0.22 | 0.862 | F 70% |
| 35 | 8.09 to 8.95 | 1.28 | 0.21 | 0.857 | F 73% |
| 36 | 8.42 to 9.09 | 1.40 | 0.19 | 0.852 | F 71% |
| 37 | 8.59 to 9.20 | 1.37 | 0.20 | 0.847 | F 68% |
| 38 | 8.69 to 9.47 | 1.44 | 0.18 | 0.841 | F 74% |
| 39 | 8.74 to 9.65 | 1.54 | 0.18 | 0.835 | F 77% |
| 40 | 8.85 to 9.88 | 1.59 | 0.19 | 0.829 | F 76% |
| 41 | 8.93 to 10.12 | 1.61 | 0.23 | 0.824 | F 76% |
| 42 | 9.38 to 10.20 | 1.55 | 0.20 | 0.817 | F 76% |
| 43 | 9.42 to 10.44 | 1.69 | 0.12 | 0.813 | F 79% |
| 44 | 9.45 to 10.54 | 1.53 | 0.18 | 0.807 | F 75% |
| 45 | 10.23 to 10.74 | 1.56 | 0.20 | 0.797 | F 67% |
| 46 | 10.33 to 11.24 | 1.49 | 0.40 | 0.788 | F 67% |
| 47 | 10.53 to 11.40 | 1.47 | 0.36 | 0.780 | F 67% |
| 48 | 10.74 to 11.63 | 1.66 | 0.30 | 0.773 | F 68% |
| 49 | 10.81 to 11.72 | 1.61 | 0.30 | 0.769 | F 72% |
| 50 | 10.85 to 11.95 | 1.74 | 0.25 | 0.763 | F 69% |
| 51 | 11.32 to 12.14 | 1.83 | 0.17 | 0.752 | F 65% |
| 52 | 11.49 to 12.23 | 1.79 | 0.17 | 0.746 | F 64% |
| 53 | 11.76 to 12.37 | 1.70 | 0.15 | 0.738 | F 63% |
| 54 | 12.02 to 12.57 | 1.74 | 0.13 | 0.732 | F 66% |
| 55 | 12.18 to 12.71 | 1.66 | 0.20 | 0.725 | F 64% |
| 56 | 12.49 to 12.96 | 1.60 | 0.31 | 0.718 | F 64% |
| 57 | 12.69 to 13.13 | 1.64 | 0.17 | 0.710 | F 62% |
| 58 | 12.83 to 13.38 | 1.69 | 0.32 | 0.701 | F 58% |
| 59 | 13.04 to 13.53 | 1.70 | 0.22 | 0.694 | F 60% |
| 60 | 13.27 to 13.70 | 1.69 | 0.15 | 0.686 | F 62% |
| 61 | 13.37 to 14.14 | 1.60 | 0.22 | 0.673 | F 56% |
| 62 | 13.85 to 14.39 | 1.65 | 0.19 | 0.664 | F 55% |
| 63 | 13.95 to 14.64 | 1.62 | 0.20 | 0.656 | F 51% |
| 64 | 14.28 to 14.86 | 1.55 | 0.15 | 0.648 | F 51% |
| 65 | 14.76 to 15.34 | 1.56 | 0.29 | 0.632 | F 56% |
| 66 | 14.82 to 15.54 | 1.46 | 0.21 | 0.624 | F 49% |
| 67 | 15.01 to 16.02 | 1.47 | 0.18 | 0.615 | F 48% |
| 68 | 15.10 to 16.19 | 1.36 | 0.11 | 0.609 | O 44% |
| 69 | 15.13 to 16.50 | 1.38 | 0.10 | 0.601 | F 44% |
| 70 | 15.28 to 16.86 | 1.36 | 0.20 | 0.590 | F 44% |
| 71 | 15.46 to 17.13 | 1.29 | 0.18 | 0.579 | F 37% |
| 72 | 16.03 to 17.38 | 1.19 | 0.06 | 0.570 | O 52% |
| 73 | 16.04 to 17.93 | 1.17 | 0.07 | 0.562 | O 46% |
| 74 | 17.43 to 18.67 | 1.00 | 0.11 | 0.523 | O 74% |
| 75 | 17.61 to 19.11 | 0.92 | 0.10 | 0.510 | O 76% |

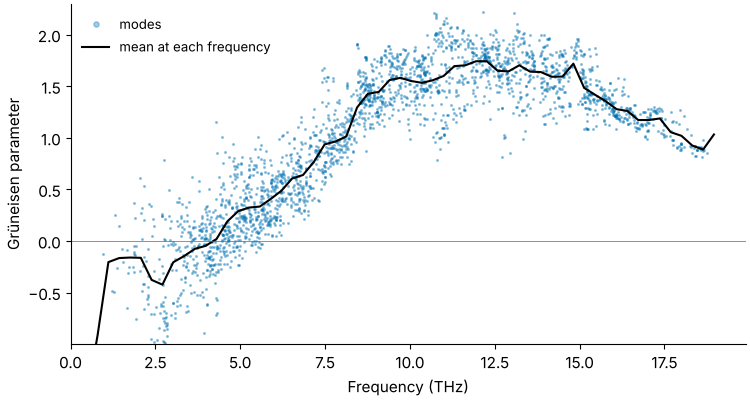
The volume Grüneisen parameters of 2,500 modes of F2 picked at random from the mesh, of which 4 lie outside the plot. A positive one softens as the crystal swells. Modes with a negative one hold 12.3% of the heat capacity at 300 K.

#### Expansion to first order

Warming at a fixed cell builds up a thermal pressure, positive in compression, whose slope with temperature is Σ c·γᵢ/V over the modes, where c is a mode's heat capacity. Letting the cell yield turns that into α = S·Σ c·γ/V. At 300 K, Cv = 2.4389 k per atom and V = 11.199 Å³ per atom, so Cv/V = 3.0067 MPa/K.

| Direction | γ, weighted by heat capacity | Thermal pressure's slope (MPa/K) | α (10⁻⁶/K) |
| --- | --- | --- | --- |
| xx | 0.842 | 2.530 | 6.49 |
| yy | 1.102 | 3.313 | 11.29 |
| zz | 0.807 | 2.428 | 8.35 |
| yz | 0.000 | 0.000 | 0.00 |
| xz | −0.059 | −0.178 | −1.86 |
| xy | 0.000 | 0.000 | 0.00 |

The first three add up to a volume coefficient of 26.1×10⁻⁶/K, and the shears are engineering strains. The tensor's principal values are 6.1, 8.7, 11.3×10⁻⁶/K. Zero-point motion alone swells the static cell by 0.99% in volume. The heat capacity at constant pressure adds T·V·α·C·α, which is 0.0181 k per atom at 300 K.

| T (K) | γ = αBV/Cv | α along a (10⁻⁶/K) | along b | along c | α volume | Volume over the static one (%) | Cp (J/(K mol of atoms)) |
| --- | --- | --- | --- | --- | --- | --- | --- |
| 30 | −0.185 | −0.20 | −0.11 | 0.13 | −0.18 | 0.988 | 0.682 |
| 40 | −0.071 | −0.35 | −0.10 | 0.31 | −0.15 | 0.988 | 1.465 |
| 50 | 0.036 | −0.48 | 0.05 | 0.56 | 0.13 | 0.988 | 2.446 |
| 75 | 0.273 | −0.43 | 1.12 | 1.42 | 2.10 | 0.990 | 5.263 |
| 100 | 0.459 | 0.22 | 2.78 | 2.45 | 5.44 | 1.000 | 8.123 |
| 125 | 0.592 | 1.21 | 4.55 | 3.54 | 9.28 | 1.018 | 10.743 |
| 150 | 0.683 | 2.27 | 6.15 | 4.57 | 12.97 | 1.046 | 13.014 |
| 200 | 0.792 | 4.15 | 8.60 | 6.29 | 19.02 | 1.127 | 16.490 |
| 250 | 0.849 | 5.53 | 10.22 | 7.52 | 23.24 | 1.233 | 18.836 |
| 300 | 0.882 | 6.49 | 11.29 | 8.37 | 26.13 | 1.357 | 20.429 |
| 350 | 0.902 | 7.16 | 12.02 | 8.97 | 28.12 | 1.493 | 21.540 |
| 400 | 0.916 | 7.64 | 12.52 | 9.40 | 29.54 | 1.637 | 22.341 |
| 450 | 0.925 | 8.00 | 12.89 | 9.71 | 30.58 | 1.788 | 22.938 |
| 500 | 0.932 | 8.26 | 13.16 | 9.95 | 31.35 | 1.942 | 23.395 |
| 600 | 0.941 | 8.62 | 13.53 | 10.27 | 32.40 | 2.262 | 24.046 |
| 700 | 0.946 | 8.85 | 13.76 | 10.47 | 33.06 | 2.589 | 24.490 |
| 800 | 0.949 | 9.00 | 13.92 | 10.61 | 33.50 | 2.922 | 24.815 |
| 900 | 0.952 | 9.11 | 14.02 | 10.70 | 33.81 | 3.259 | 25.070 |
| 1000 | 0.953 | 9.18 | 14.10 | 10.77 | 34.03 | 3.598 | 25.280 |

Under 30 K the mesh is too coarse for the few modes that count.

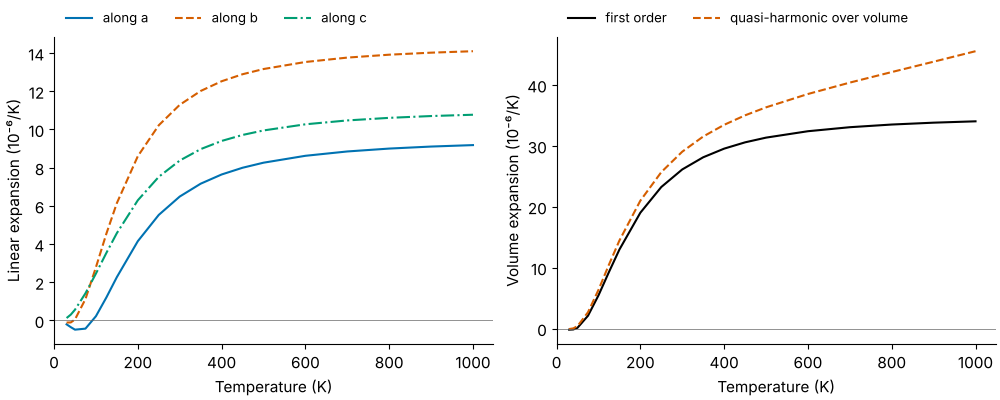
The coefficients of thermal expansion of F2, along the conventional cell's axes to first order (left) and of its volume (right). The quasi-harmonic curve ends where its least free energy leaves the volumes in the fit, or at 1,000 K.

#### The quasi-harmonic approximation over volume

At each of these volumes the cell's shape and the atoms were relaxed in the static potential, and the phonons were calculated again. Energies are in meV per atom, the static one being measured from the static minimum.

| Change (%) | Volume (Å³/atom) | Static energy | Static pressure (GPa) | Lowest mode (THz) | Mean (THz) | Phonons' free energy at 0 K | 300 K | 600 K | 900 K | In the fit |
| --- | --- | --- | --- | --- | --- | --- | --- | --- | --- | --- |
| −3.5 | 10.807 | 4.60 | 3.865 | 0.07i | 9.843 | 61.06 | 34.16 | −53.15 | −178.07 | no |
| −2.0 | 10.975 | 1.47 | 2.133 | 0.18 | 9.671 | 60.00 | 32.75 | −55.45 | −181.38 | yes |
| −1.0 | 11.087 | 0.36 | 1.041 | 0.20 | 9.558 | 59.29 | 31.82 | −57.00 | −183.59 | yes |
| 0.0 | 11.199 | 0.00 | 0.000 | 0.21 | 9.444 | 58.59 | 30.85 | −58.60 | −185.90 | yes |
| 1.0 | 11.311 | 0.35 | −0.990 | 0.23 | 9.332 | 57.89 | 29.89 | −60.20 | −188.21 | yes |
| 2.0 | 11.423 | 1.37 | −1.932 | 0.24 | 9.221 | 57.20 | 28.92 | −61.84 | −190.57 | yes |
| 3.5 | 11.591 | 4.10 | −3.254 | 0.25 | 9.055 | 56.17 | 27.43 | −64.37 | −194.25 | yes |
| 5.0 | 11.759 | 8.16 | −4.476 | 0.26 | 8.892 | 55.16 | 25.94 | −66.93 | −197.95 | yes |
| 7.0 | 11.983 | 15.47 | −5.953 | 0.25 | 8.685 | 53.88 | 23.98 | −70.33 | −202.90 | yes |
| 9.5 | 12.263 | 27.32 | −7.569 | 0.24 | 8.438 | 52.34 | 21.55 | −74.58 | −209.10 | yes |

Modes that are imaginary or under 0.1 THz are left out of the sums, and take their entropy with them. So the fit uses the longest run of volumes round the static one in which a real lowest mode keeps a third of its frequency, the share that is left out changes by under 0.05%, the cell relaxed, and the results lie on smooth curves.

The static energy is fitted by a third-order Birch–Murnaghan curve, which gives the calculated pressures within 0.02 GPa, and the phonons' free energy by a parabola, which misses it at 300 K by at most 0.026 meV per atom. Their sum F is least at the equilibrium volume. There B = V·∂²F/∂V², α = (∂s/∂V)/B with s the entropy, and Cp = Cv + T·V·B·α².

| T (K) | Volume (Å³/atom) | B (GPa) | α volume (10⁻⁶/K) | The same to first order | Cp (J/(K mol of atoms)) |
| --- | --- | --- | --- | --- | --- |
| 0 | 11.3113 | 99.0 | 0.0 | 0.0 | 0.000 |
| 50 | 11.3113 | 99.0 | 0.4 | 0.1 | 2.461 |
| 75 | 11.3116 | 98.9 | 2.7 | 2.1 | 5.324 |
| 100 | 11.3129 | 98.7 | 6.3 | 5.4 | 8.231 |
| 125 | 11.3152 | 98.4 | 10.5 | 9.3 | 10.885 |
| 150 | 11.3187 | 98.1 | 14.5 | 13.0 | 13.174 |
| 200 | 11.3290 | 97.3 | 21.0 | 19.0 | 16.658 |
| 250 | 11.3422 | 96.4 | 25.7 | 23.2 | 18.997 |
| 300 | 11.3577 | 95.5 | 29.0 | 26.1 | 20.582 |
| 350 | 11.3751 | 94.5 | 31.5 | 28.1 | 21.687 |
| 400 | 11.3934 | 93.5 | 33.5 | 29.5 | 22.486 |
| 450 | 11.4131 | 92.5 | 35.0 | 30.6 | 23.084 |
| 500 | 11.4334 | 91.5 | 36.3 | 31.4 | 23.546 |
| 600 | 11.4765 | 89.4 | 38.5 | 32.4 | 24.218 |
| 700 | 11.5219 | 87.3 | 40.4 | 33.1 | 24.695 |
| 800 | 11.5692 | 85.1 | 42.1 | 33.5 | 25.066 |
| 900 | 11.6191 | 82.9 | 43.8 | 33.8 | 25.381 |
| 1000 | 11.6713 | 80.7 | 45.5 | 34.0 | 25.665 |

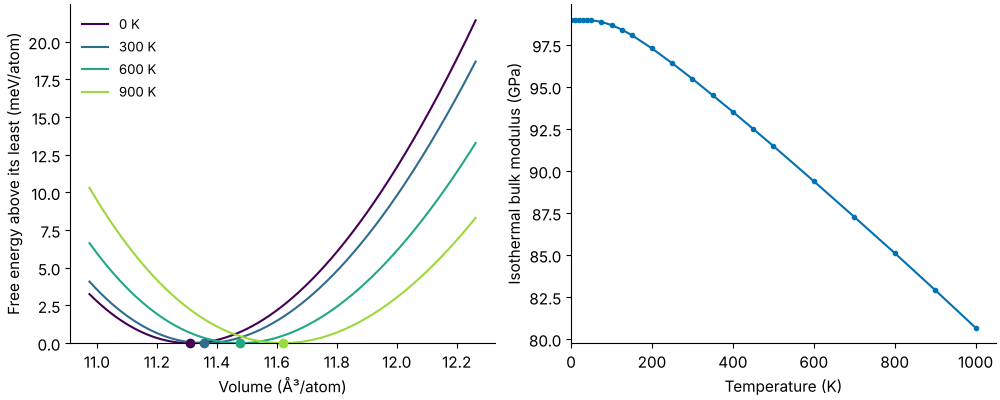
The fitted quasi-harmonic free energy of F2 against volume, each curve measured from its own lowest value, with a dot on each minimum that lies inside the range (left). The bulk modulus is the curvature at the minimum (right).

#### Error bars

The first-order calculation was repeated with a supercell of 1225 atoms, a mesh of 14×8×2 and strains of ±1.0%. Its lowest mode is 0.37 THz. At 300 K the two runs give the following.

| Run | α along a (10⁻⁶/K) | along b | along c | α volume | γ = αBV/Cv | Static B (GPa) | Cp (J/(K mol of atoms)) | Entropy (J/(K mol of atoms)) |
| --- | --- | --- | --- | --- | --- | --- | --- | --- |
| Main | 6.49 | 11.29 | 8.37 | 26.13 | 0.88 | 101.52 | 20.43 | 20.37 |
| Repeated | 6.51 | 11.23 | 8.33 | 26.05 | 0.88 | 101.51 | 20.43 | 20.37 |

The fit over volume was repeated without an outer volume.

| Fit | B (GPa) | α volume (10⁻⁶/K) |
| --- | --- | --- |
| All volumes | 95.48 | 29.04 |
| Without the smallest | 95.86 | 29.15 |
| Without the largest | 94.88 | 29.17 |

| Value | Source | Arithmetic | Change |
| --- | --- | --- | --- |
| Volume expansion, first order (10⁻⁶/K) | supercell, mesh and strain | 26.05 − 26.13 | −0.08 |
| Volume expansion, first order (10⁻⁶/K) | the two theories | 29.04 − 26.13 | 2.91 |
| Volume expansion, quasi-harmonic over volume (10⁻⁶/K) | the two theories | 26.13 − 29.04 | −2.91 |
| Volume expansion, quasi-harmonic over volume (10⁻⁶/K) | the fit's range | 29.17 − 29.04 | 0.13 |
| Grüneisen parameter, αBV/Cv | supercell, mesh and strain | 0.88 − 0.88 | 0.00 |
| Grüneisen parameter, αBV/Cv | the two theories | 2.91 × 0.0338, which is BV/Cv in 10⁶ K | 0.10 |
| Cp (J/(K mol of atoms)) | supercell, mesh and strain | 20.43 − 20.43 | 0.00 |
| Cp (J/(K mol of atoms)) | the expansion's bar | 2 × 2.91/26.13 × 0.15, which is Cp − Cv | 0.03 |
| Vibrational entropy (J/(K mol of atoms)) | supercell, mesh and strain | 20.37 − 20.37 | 0.00 |
| Static bulk modulus (GPa) | supercell, mesh and strain | 101.51 − 101.52 | −0.01 |
| Bulk modulus, quasi-harmonic over volume (GPa) | the fit's range | 94.88 − 95.48 | −0.60 |

A value's bar is the root of the sum of the squares of its changes, and at least one in the last place that is printed.

### The polymorph's values

| At 300 K | Value | Error bar | The bar covers |
| --- | --- | --- | --- |
| Volume expansion, first order (10⁻⁶/K) | 26.1 | ±2.9 | supercell, mesh and strain; the two theories |
| Volume expansion, quasi-harmonic over volume (10⁻⁶/K) | 29.0 | ±2.9 | the two theories; the fit's range |
| Grüneisen parameter, αBV/Cv | 0.88 | ±0.10 | supercell, mesh and strain; the two theories |
| Cp (J/(K mol of atoms)) | 20.43 | ±0.03 | supercell, mesh and strain; the expansion's bar |
| Vibrational entropy (J/(K mol of atoms)) | 20.37 | ±0.01 | supercell, mesh and strain |
| Static bulk modulus (GPa) | 101.5 | ±0.1 | supercell, mesh and strain |
| Bulk modulus, quasi-harmonic over volume (GPa) | 95.5 | ±0.6 | the fit's range |
| Cp (J/(g K)) | 0.750 | ±0.001 | supercell, mesh and strain; the expansion's bar |
| Debye temperature of the hot limit, from the mean square frequency (K) | 643 | not calculated | nothing |

The linear expansion of F2 at 300 K, to first order and in 10⁻⁶/K, is:

| Run | Along a | Along b | Along c | Least principal value | Middle | Greatest |
| --- | --- | --- | --- | --- | --- | --- |
| Main | 6.5 | 11.3 | 8.4 | 6.1 | 8.7 | 11.3 |
| Repeated with other settings | 6.5 | 11.2 | 8.3 | 6.1 | 8.7 | 11.2 |

No bar covers anharmonicity beyond the quasi-harmonic level or the functional's error. With the force constants interpolated between the supercell's own wave vectors, F2 has imaginary modes down to 0.42i THz, which are left out of any sum that meets them. At q = (2/3, 0, 0) in the conventional cell's reciprocal axes, interpolation gives 0.42i THz, and a supercell that holds that wave vector gives 0.48 THz. So that mode is an artefact of the interpolation. False softness tends to overstate the atoms' thermal motion, and makes other values that hang on the lowest modes less sure. No separate long-range electric term is added to the phonons, so the splitting of longitudinal from transverse optical modes is missing at Γ and rough near it. Values above room temperature assume that the phase survives.

## Powder patterns and thermal motion of polymorph F2

DFT here is VASP in r²SCAN+rVV10.

The phonons here are calculated in the learned interatomic potential that was used for the structure search.

A powder pattern is how a laboratory would recognise the phase. The lines' places follow from the cell by Bragg's law, λ = 2d sin θ, and their strengths from the structure factor F = Σ f·exp(−2π² g·U·g)·exp(2πi g·r), summed over the atoms. Here g is the reciprocal vector of length 1/d, r an atom's place, U its tensor of mean square displacements, and f its scattering strength. For X-rays f starts at the atomic number and falls with sin θ/λ, and for neutrons it's a fixed length, which doesn't grow with the atomic number. Both come from standard tables for neutral, natural atoms. The wavelength is set to λ = 1.5406 Å (copper Kα₁) throughout.

Polymorph F2 is an ensemble of orderings, and the values are those of ordering F2-1 (Cm, 25 atoms) alone. It stands for 97% of the weight at 300 K, which is its own and that of any other orderings that weren't calculated and are assigned to it. It is periodic, so disorder among the sites isn't included.

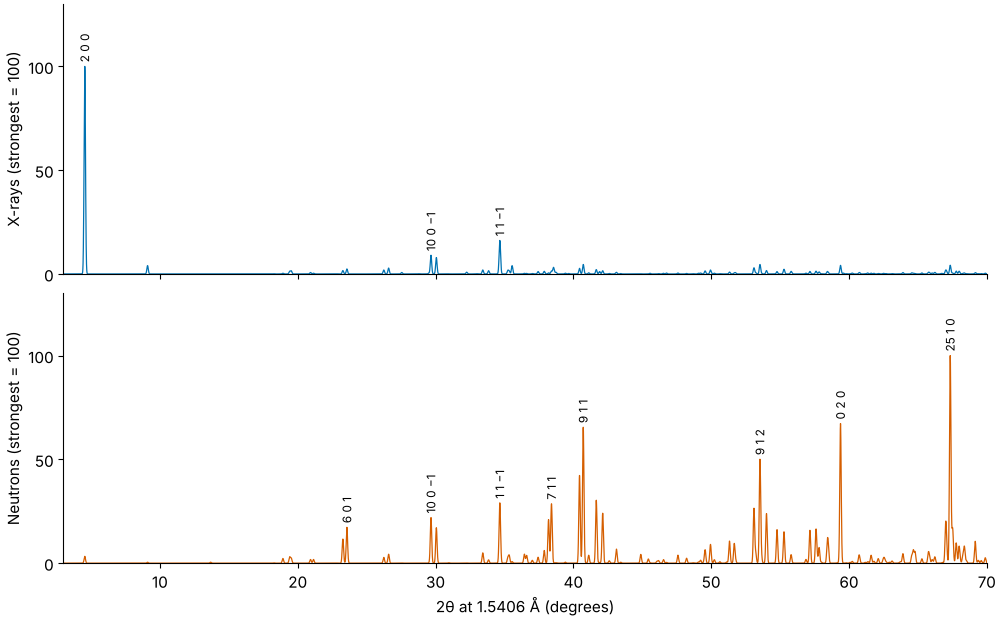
The calculated powder pattern of F2, for X-rays (top) and neutrons (bottom). Lines are given a full width of 0.12°, and some strong peaks are labelled, in the conventional cell of F2, by the reflection that adds the most at their top.

### Polymorph F2

DFT's static cell, in Cm, has a = 38.673, b = 3.094 and c = 4.666 Å, with α = 90.0°, β = 90.7° and γ = 90.0°. The thermal strain comes from the learned potential's phonons in twelve strained cells. To first order it is the elastic compliance times Σ E·γ/V, where E is a mode's energy with its zero-point part, γ its Grüneisen tensor and V the volume. At 300 K that gives 0.39%, 0.54% and 0.43% along a, b and c. The cell then has a = 38.824, b = 3.110 and c = 4.686 Å, with α = 90.0°, β = 90.7° and γ = 90.0°, which is 1.4% larger in volume. The fractional coordinates are left as DFT's.

#### Thermal motion

An atom of mass m has U = Σ E·e·e*/(m·ω²), averaged over the mesh's wave vectors and summed over the branches, where E is a mode's energy with its zero-point part and e the atom's part of its eigenvector. These come from the learned potential's harmonic phonons, on a mesh of 18×12×2. A finite mesh misses a little of the longest waves' motion. At 300 K the distinct sites have the following, in Å², with B = 8π²U for the mean.

| Element and Wyckoff letter | x | y | z | Least U | Middle | Greatest | Mean U | B |
| --- | --- | --- | --- | --- | --- | --- | --- | --- |
| O a | 0.2606 | 0.0000 | 0.0659 | 0.0062 | 0.0064 | 0.0077 | 0.0068 | 0.53 |
| O a | 0.2138 | 0.5000 | 0.5612 | 0.0064 | 0.0065 | 0.0073 | 0.0067 | 0.53 |
| F a | 0.2882 | 0.5000 | 0.6133 | 0.0071 | 0.0096 | 0.0126 | 0.0098 | 0.77 |
| F a | 0.1862 | 0.0000 | 0.1031 | 0.0067 | 0.0096 | 0.0129 | 0.0097 | 0.77 |
| F a | 0.1291 | 0.5000 | 0.0670 | 0.0063 | 0.0075 | 0.0133 | 0.0090 | 0.71 |
| F a | 0.0137 | 0.5000 | 0.0511 | 0.0065 | 0.0077 | 0.0144 | 0.0095 | 0.75 |
| F a | 0.4673 | 0.0000 | 0.6622 | 0.0074 | 0.0077 | 0.0087 | 0.0080 | 0.63 |
| F a | 0.4029 | 0.5000 | 0.6804 | 0.0066 | 0.0077 | 0.0144 | 0.0096 | 0.76 |
| F a | 0.1461 | 0.0000 | 0.5760 | 0.0061 | 0.0082 | 0.0149 | 0.0097 | 0.77 |
| F a | 0.0719 | 0.0000 | 0.1520 | 0.0059 | 0.0073 | 0.0131 | 0.0088 | 0.69 |
| F a | 0.4487 | 0.5000 | 0.0732 | 0.0075 | 0.0079 | 0.0087 | 0.0080 | 0.64 |
| F a | 0.3454 | 0.0000 | 0.5904 | 0.0061 | 0.0075 | 0.0136 | 0.0091 | 0.72 |
| F a | 0.3281 | 0.5000 | 0.0953 | 0.0065 | 0.0082 | 0.0146 | 0.0098 | 0.77 |
| F a | 0.0863 | 0.5000 | 0.6519 | 0.0063 | 0.0075 | 0.0131 | 0.0090 | 0.71 |
| F a | 0.0275 | 0.0000 | 0.5497 | 0.0061 | 0.0074 | 0.0139 | 0.0091 | 0.72 |
| F a | 0.3879 | 0.0000 | 0.1811 | 0.0062 | 0.0076 | 0.0140 | 0.0093 | 0.73 |
| Mg a | 0.0498 | 0.5000 | 0.3509 | 0.0054 | 0.0065 | 0.0075 | 0.0065 | 0.51 |
| Mg a | 0.4241 | 0.0000 | 0.8908 | 0.0056 | 0.0060 | 0.0094 | 0.0070 | 0.55 |
| Mg a | 0.1081 | 0.0000 | 0.8591 | 0.0055 | 0.0062 | 0.0077 | 0.0065 | 0.51 |
| Mg a | 0.4919 | 0.5000 | 0.8434 | 0.0055 | 0.0059 | 0.0093 | 0.0069 | 0.55 |
| Mg a | 0.3663 | 0.5000 | 0.3853 | 0.0056 | 0.0068 | 0.0077 | 0.0067 | 0.53 |
| Zn a | 0.1682 | 0.5000 | 0.3577 | 0.0062 | 0.0064 | 0.0079 | 0.0069 | 0.54 |
| Zn a | 0.2530 | 0.5000 | 0.3014 | 0.0060 | 0.0066 | 0.0098 | 0.0075 | 0.59 |
| Zn a | 0.3062 | 0.0000 | 0.8716 | 0.0062 | 0.0063 | 0.0083 | 0.0069 | 0.55 |
| Zn a | 0.2214 | 0.0000 | 0.7981 | 0.0060 | 0.0066 | 0.0097 | 0.0074 | 0.59 |

| T (K) | Mean U of O | Mean U of F | Mean U of Mg | Mean U of Zn |
| --- | --- | --- | --- | --- |
| 0 | 0.0027 | 0.0035 | 0.0025 | 0.0017 |
| 100 | 0.0035 | 0.0045 | 0.0033 | 0.0029 |
| 200 | 0.0050 | 0.0066 | 0.0049 | 0.0049 |
| 300 | 0.0068 | 0.0092 | 0.0067 | 0.0072 |
| 400 | 0.0086 | 0.0118 | 0.0087 | 0.0094 |
| 600 | 0.0124 | 0.0173 | 0.0126 | 0.0140 |
| 900 | 0.0182 | 0.0257 | 0.0187 | 0.0210 |

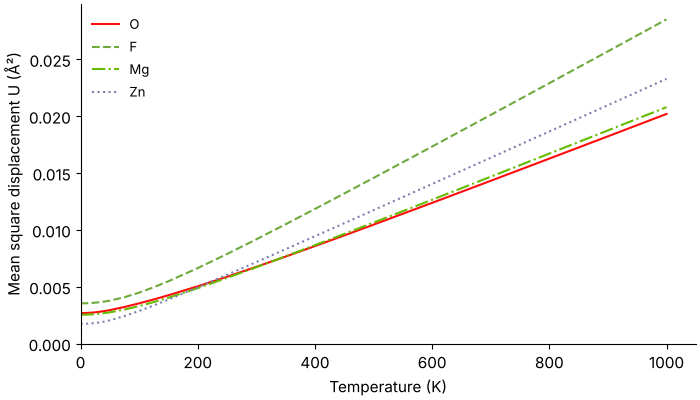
The harmonic mean square displacement along one direction in F2, averaged over directions and over each element's atoms. What remains at 0 K is zero-point motion.

#### The strongest X-ray line, worked through

For 2 0 0, d = 19.4104 Å, so 2θ = 4.55° and sin θ/λ = 0.0258 per Å. Each element's sum is over its atoms in the calculated cell of 25, and holds their phases and thermal factors.

| Element | f (electrons) | Sum, real part | Imaginary part |
| --- | --- | --- | --- |
| O | 7.94 | −1.889 | 0.307 |
| F | 8.95 | 2.416 | −0.289 |
| Mg | 11.85 | 2.483 | −0.347 |
| Zn | 29.83 | −3.211 | 0.522 |

Adding f times each sum gives |F| = 60.8 electrons. The line's strength is |F|² times the number of equivalent reflections, 2, times the Lorentz and polarisation factor (1 + cos²2θ)/(sin²θ·cos θ) = 1266.9. Neutrons have the same form without the factor 1 + cos²2θ.

#### Lines

From 2θ = 3.1° to 70°, 108 distinct reflections reach 1% of the strongest for X-rays or for neutrons. Reflections that overlap are listed apart.

| h k l | d (Å) | 2θ (°) | Equivalents | X-ray F (electrons) | X-ray strength (strongest = 100) | Neutron F (fm) | Neutron strength (strongest = 100) |
| --- | --- | --- | --- | --- | --- | --- | --- |
| 2 0 0 | 19.4104 | 4.55 | 2 | 60.8 | 100.0 | 2.5 | 4.2 |
| 4 0 0 | 9.7052 | 9.10 | 2 | 24.4 | 4.0 | 1.8 | 0.6 |
| 0 0 1 | 4.6854 | 18.93 | 2 | 14.9 | 0.3 | 8.6 | 2.8 |
| 2 0 −1 | 4.5681 | 19.42 | 2 | 29.4 | 1.2 | 10.0 | 3.7 |
| 2 0 1 | 4.5412 | 19.53 | 2 | 32.0 | 1.5 | 9.0 | 2.9 |
| 4 0 −1 | 4.2410 | 20.93 | 2 | 23.8 | 0.7 | 8.4 | 2.2 |
| 4 0 1 | 4.1982 | 21.15 | 2 | 17.1 | 0.4 | 8.5 | 2.2 |
| 6 0 −1 | 3.8185 | 23.28 | 2 | 40.5 | 1.6 | 23.8 | 14.7 |
| 6 0 1 | 3.7717 | 23.57 | 2 | 50.0 | 2.4 | 29.4 | 21.8 |
| 8 0 −1 | 3.3927 | 26.25 | 2 | 49.6 | 1.9 | 13.0 | 3.5 |
| 8 0 1 | 3.3490 | 26.60 | 2 | 61.7 | 2.8 | 16.5 | 5.4 |
| 10 0 −1 | 3.0086 | 29.67 | 2 | 123.3 | 9.0 | 41.3 | 27.7 |
| 10 0 1 | 2.9704 | 30.06 | 2 | 117.0 | 7.9 | 36.8 | 21.5 |
| 12 0 −1 | 2.6784 | 33.43 | 2 | 64.6 | 1.9 | 21.9 | 6.2 |
| 12 0 1 | 2.6461 | 33.85 | 2 | 59.3 | 1.6 | 12.6 | 2.0 |
| 1 1 −1 | 2.5867 | 34.65 | 4 | 103.8 | 9.1 | 30.1 | 22.0 |
| 1 1 1 | 2.5843 | 34.68 | 4 | 97.1 | 8.0 | 26.2 | 16.7 |
| 3 1 −1 | 2.5443 | 35.25 | 4 | 44.7 | 1.6 | 11.5 | 3.1 |
| 3 1 1 | 2.5373 | 35.35 | 4 | 40.3 | 1.3 | 13.9 | 4.5 |
| 9 1 0 | 2.5228 | 35.56 | 4 | 70.8 | 4.0 | 6.4 | 0.9 |
| 5 1 −1 | 2.4633 | 36.45 | 4 | 19.8 | 0.3 | 15.7 | 5.4 |
| 5 1 1 | 2.4527 | 36.61 | 4 | 18.4 | 0.3 | 14.6 | 4.7 |
| 16 0 0 | 2.4263 | 37.02 | 2 | 24.4 | 0.2 | 12.6 | 1.7 |
| 14 0 −1 | 2.4000 | 37.44 | 2 | 57.1 | 1.2 | 18.4 | 3.6 |
| 14 0 1 | 2.3729 | 37.89 | 2 | 60.5 | 1.3 | 27.3 | 7.7 |
| 7 1 −1 | 2.3541 | 38.20 | 4 | 27.6 | 0.5 | 36.0 | 26.5 |
| 0 0 2 | 2.3427 | 38.39 | 2 | 42.4 | 0.6 | 29.8 | 9.0 |
| 7 1 1 | 2.3412 | 38.42 | 4 | 34.8 | 0.8 | 37.2 | 28.0 |
| 11 1 0 | 2.3334 | 38.55 | 4 | 65.0 | 2.8 | 1.5 | 0.0 |
| 9 1 −1 | 2.2283 | 40.45 | 4 | 66.9 | 2.7 | 53.9 | 53.4 |
| 9 1 1 | 2.2143 | 40.72 | 4 | 84.7 | 4.2 | 66.7 | 80.8 |
| 6 0 −2 | 2.2120 | 40.76 | 2 | 39.4 | 0.5 | 17.4 | 2.7 |
| 6 0 2 | 2.1937 | 41.12 | 2 | 43.8 | 0.6 | 23.2 | 4.8 |
| 16 0 −1 | 2.1661 | 41.66 | 2 | 86.4 | 2.1 | 66.2 | 38.3 |
| 13 1 0 | 2.1541 | 41.91 | 4 | 45.6 | 1.2 | 4.3 | 0.3 |
| 16 0 1 | 2.1432 | 42.13 | 2 | 75.2 | 1.6 | 59.6 | 30.4 |
| 8 0 −2 | 2.1205 | 42.60 | 2 | 30.2 | 0.2 | 13.1 | 1.4 |
| 11 1 −1 | 2.0959 | 43.13 | 4 | 37.4 | 0.7 | 22.7 | 8.5 |
| 10 0 −2 | 2.0174 | 44.89 | 2 | 17.1 | 0.1 | 26.4 | 5.3 |
| 10 0 2 | 1.9944 | 45.44 | 2 | 10.9 | 0.0 | 18.4 | 2.5 |
| 18 0 −1 | 1.9688 | 46.06 | 2 | 4.1 | 0.0 | 12.0 | 1.1 |
| 13 1 −1 | 1.9641 | 46.18 | 4 | 20.3 | 0.2 | 10.2 | 1.5 |
| 18 0 1 | 1.9495 | 46.55 | 2 | 3.1 | 0.0 | 14.7 | 1.5 |
| 12 0 −2 | 1.9092 | 47.59 | 2 | 46.0 | 0.4 | 26.4 | 4.8 |
| 12 0 2 | 1.8858 | 48.22 | 2 | 34.9 | 0.2 | 21.0 | 3.0 |
| 3 1 2 | 1.8493 | 49.23 | 4 | 33.4 | 0.4 | 11.7 | 1.8 |
| 15 1 −1 | 1.8378 | 49.56 | 4 | 61.8 | 1.5 | 24.9 | 8.0 |
| 15 1 1 | 1.8246 | 49.94 | 4 | 64.5 | 1.6 | 27.0 | 9.3 |
| 5 1 −2 | 1.8235 | 49.98 | 4 | 33.0 | 0.4 | 14.0 | 2.5 |
| 5 1 2 | 1.8149 | 50.23 | 4 | 31.4 | 0.4 | 12.9 | 2.1 |
| 7 1 −2 | 1.7786 | 51.33 | 4 | 38.7 | 0.5 | 30.7 | 11.5 |
| 14 0 2 | 1.7782 | 51.34 | 2 | 47.3 | 0.4 | 18.2 | 2.0 |
| 7 1 2 | 1.7675 | 51.67 | 4 | 35.0 | 0.4 | 31.1 | 11.6 |
| 22 0 0 | 1.7646 | 51.77 | 2 | 57.4 | 0.6 | 17.2 | 1.8 |
| 9 1 −2 | 1.7232 | 53.10 | 4 | 95.2 | 2.9 | 53.6 | 33.1 |
| 17 1 −1 | 1.7194 | 53.23 | 4 | 40.6 | 0.5 | 22.7 | 5.9 |
| 9 1 2 | 1.7102 | 53.54 | 4 | 119.1 | 4.5 | 74.0 | 62.4 |
| 19 1 0 | 1.7077 | 53.63 | 4 | 10.5 | 0.0 | 12.2 | 1.7 |
| 17 1 1 | 1.7072 | 53.64 | 4 | 27.9 | 0.2 | 16.2 | 3.0 |
| 16 0 −2 | 1.6964 | 54.01 | 2 | 102.1 | 1.6 | 73.3 | 30.1 |
| 16 0 2 | 1.6745 | 54.78 | 2 | 86.3 | 1.1 | 61.0 | 20.4 |
| 11 1 −2 | 1.6604 | 55.28 | 4 | 86.3 | 2.2 | 41.9 | 19.0 |
| 11 1 2 | 1.6462 | 55.80 | 4 | 64.6 | 1.2 | 21.9 | 5.1 |
| 24 0 0 | 1.6175 | 56.88 | 2 | 52.6 | 0.4 | 20.9 | 2.3 |
| 19 1 −1 | 1.6101 | 57.17 | 4 | 66.2 | 1.2 | 44.1 | 20.0 |
| 19 1 1 | 1.5989 | 57.60 | 4 | 68.7 | 1.3 | 43.4 | 19.1 |
| 18 0 −2 | 1.5971 | 57.67 | 2 | 32.3 | 0.1 | 28.2 | 4.0 |
| 13 1 −2 | 1.5931 | 57.83 | 4 | 60.8 | 1.0 | 30.7 | 9.5 |
| 13 1 2 | 1.5783 | 58.43 | 4 | 63.6 | 1.1 | 33.4 | 11.1 |
| 18 0 2 | 1.5766 | 58.50 | 2 | 51.9 | 0.4 | 42.2 | 8.8 |
| 0 2 0 | 1.5551 | 59.38 | 2 | 179.7 | 4.1 | 132.5 | 84.9 |
| 24 0 −1 | 1.5351 | 60.24 | 2 | 53.5 | 0.4 | 14.8 | 1.0 |
| 15 1 −2 | 1.5239 | 60.73 | 4 | 35.5 | 0.3 | 20.0 | 3.7 |
| 24 0 1 | 1.5229 | 60.77 | 2 | 56.6 | 0.4 | 15.9 | 1.2 |
| 20 0 −2 | 1.5043 | 61.60 | 2 | 57.3 | 0.4 | 32.4 | 4.8 |
| 21 1 1 | 1.4998 | 61.81 | 4 | 37.1 | 0.3 | 11.3 | 1.2 |
| 26 0 0 | 1.4931 | 62.12 | 2 | 34.0 | 0.1 | 22.6 | 2.3 |
| 20 0 2 | 1.4852 | 62.48 | 2 | 50.3 | 0.3 | 21.1 | 2.0 |
| 23 1 0 | 1.4835 | 62.56 | 4 | 17.5 | 0.1 | 17.6 | 2.8 |
| 10 0 −3 | 1.4555 | 63.91 | 2 | 71.1 | 0.5 | 33.5 | 4.9 |
| 17 1 −2 | 1.4548 | 63.94 | 4 | 26.4 | 0.1 | 11.2 | 1.1 |
| 10 0 3 | 1.4425 | 64.55 | 2 | 70.6 | 0.5 | 31.9 | 4.3 |
| 6 2 −1 | 1.4402 | 64.67 | 4 | 25.6 | 0.1 | 22.6 | 4.4 |
| 17 1 2 | 1.4401 | 64.67 | 4 | 27.6 | 0.2 | 19.4 | 3.2 |
| 6 2 1 | 1.4377 | 64.80 | 4 | 31.6 | 0.2 | 28.1 | 6.7 |
| 26 0 −1 | 1.4280 | 65.29 | 2 | 68.7 | 0.5 | 25.0 | 2.6 |
| 23 1 −1 | 1.4190 | 65.76 | 4 | 50.9 | 0.5 | 26.2 | 5.7 |
| 26 0 1 | 1.4173 | 65.84 | 2 | 68.6 | 0.5 | 28.4 | 3.3 |
| 8 2 −1 | 1.4137 | 66.03 | 4 | 33.9 | 0.2 | 12.6 | 1.3 |
| 8 2 1 | 1.4105 | 66.20 | 4 | 42.0 | 0.4 | 15.6 | 2.0 |
| 23 1 1 | 1.4097 | 66.25 | 4 | 48.7 | 0.5 | 16.3 | 2.2 |
| 1 1 −3 | 1.3954 | 67.01 | 4 | 85.5 | 1.4 | 50.1 | 20.3 |
| 1 1 3 | 1.3942 | 67.08 | 4 | 68.5 | 0.9 | 34.4 | 9.6 |
| 3 1 −3 | 1.3894 | 67.34 | 4 | 56.7 | 0.6 | 56.6 | 25.9 |
| 25 1 0 | 1.3893 | 67.35 | 4 | 136.4 | 3.6 | 111.4 | 100.0 |
| 19 1 −2 | 1.3871 | 67.46 | 4 | 34.0 | 0.2 | 27.2 | 6.0 |
| 28 0 0 | 1.3865 | 67.50 | 2 | 16.2 | 0.0 | 20.4 | 1.7 |
| 3 1 3 | 1.3860 | 67.53 | 4 | 40.1 | 0.3 | 45.5 | 16.6 |
| 10 2 −1 | 1.3815 | 67.78 | 4 | 85.1 | 1.4 | 39.2 | 12.3 |
| 10 2 1 | 1.3777 | 67.99 | 4 | 81.4 | 1.2 | 35.1 | 9.8 |
| 5 1 −3 | 1.3765 | 68.06 | 4 | 29.1 | 0.2 | 13.1 | 1.4 |
| 19 1 2 | 1.3729 | 68.26 | 4 | 34.6 | 0.2 | 23.9 | 4.5 |
| 5 1 3 | 1.3709 | 68.37 | 4 | 50.0 | 0.5 | 35.5 | 9.9 |
| 14 0 −3 | 1.3684 | 68.52 | 2 | 33.6 | 0.1 | 19.9 | 1.6 |
| 7 1 −3 | 1.3572 | 69.16 | 4 | 55.0 | 0.5 | 41.3 | 13.2 |
| 14 0 3 | 1.3533 | 69.39 | 2 | 36.8 | 0.1 | 20.9 | 1.7 |
| 7 1 3 | 1.3498 | 69.59 | 4 | 33.3 | 0.2 | 14.4 | 1.6 |
| 12 2 −1 | 1.3449 | 69.89 | 4 | 45.1 | 0.4 | 20.7 | 3.3 |

### Limits

Texture, absorption, anomalous scattering and diffuse scattering are left out. Each ordering is periodic, so lines that come only from its order would be weaker, broader or absent in a disordered sample. With the force constants interpolated between the supercell's own wave vectors, F2 has imaginary modes down to 0.42i THz, which are left out of any sum that meets them. At q = (2/3, 0, 0) in the conventional cell's reciprocal axes, interpolation gives 0.42i THz, and a supercell that holds that wave vector gives 0.48 THz. So that mode is an artefact of the interpolation. False softness tends to overstate the atoms' thermal motion, and makes other values that hang on the lowest modes less sure. No separate long-range electric term is added to the phonons, so the splitting of longitudinal from transverse optical modes is missing at Γ and rough near it.

## Local structure and the atoms' vibrations of polymorph F2

The phonons here are calculated in the learned interatomic potential that was used for the structure search.

Total scattering and X-ray absorption fine structure see distances between atoms, blurred by vibration. Neighbours tend to move together, so the blur is less than their separate motions would give. For two atoms joined by the unit vector d, the mean square relative displacement is σ² = d·U₁·d + d·U₂·d − 2⟨(d·u₁)(d·u₂)⟩, where U is an atom's own mean square displacement and the last term is summed over all the phonons with their phases.

Polymorph F2 is an ensemble of orderings, and the values are those of ordering F2-1 (Cm, 25 atoms) alone. It stands for 97% of the weight at 300 K, which is its own and that of any other orderings that weren't calculated and are assigned to it. It is periodic, so disorder among the sites isn't included.

### Polymorph F2

The phonons are the learned potential's, from a supercell of 2925 atoms and a mesh of 18×12×2 wave vectors. Distances are those of its static structure, with no thermal expansion.

#### Near contacts

Each row is a set of contacts that symmetry makes equal, in the first shell of its two elements. Two elements are listed if their shortest distance is within 1.25 times the larger of their nearest-neighbour distances. A shell ends at the widest gap in their distances that begins within 1.35 times the shortest. σ² is in Å². The last column is the share of the two atoms' separate motion at 300 K that their moving together removes.

| Pair | Length (Å) | In the primitive cell | σ² at 20 K | σ² at 100 K | σ² at 200 K | σ² at 300 K | σ² at 450 K | σ² at 600 K | Correlation |
| --- | --- | --- | --- | --- | --- | --- | --- | --- | --- |
| Zn–O | 1.921 | 2 | 0.0025 | 0.0026 | 0.0028 | 0.0032 | 0.0040 | 0.0050 | 75% |
| Zn–O | 1.921 | 2 | 0.0025 | 0.0026 | 0.0028 | 0.0032 | 0.0040 | 0.0050 | 76% |
| Zn–O | 1.961 | 1 | 0.0028 | 0.0029 | 0.0033 | 0.0039 | 0.0051 | 0.0064 | 76% |
| Zn–O | 1.961 | 1 | 0.0028 | 0.0029 | 0.0033 | 0.0039 | 0.0051 | 0.0064 | 74% |
| Zn–O | 2.002 | 1 | 0.0030 | 0.0031 | 0.0036 | 0.0043 | 0.0057 | 0.0072 | 66% |
| Zn–O | 2.002 | 1 | 0.0030 | 0.0031 | 0.0036 | 0.0043 | 0.0057 | 0.0072 | 68% |
| Mg–F | 1.958 | 1 | 0.0035 | 0.0036 | 0.0040 | 0.0048 | 0.0063 | 0.0079 | 63% |
| Mg–F | 1.961 | 1 | 0.0036 | 0.0036 | 0.0041 | 0.0049 | 0.0064 | 0.0080 | 63% |
| Mg–F | 1.965 | 1 | 0.0036 | 0.0037 | 0.0041 | 0.0049 | 0.0064 | 0.0081 | 64% |
| Mg–F | 1.967 | 1 | 0.0036 | 0.0036 | 0.0041 | 0.0049 | 0.0064 | 0.0080 | 63% |
| Mg–F | 1.974 | 1 | 0.0036 | 0.0037 | 0.0042 | 0.0050 | 0.0066 | 0.0083 | 59% |
| Mg–F | 1.979 | 1 | 0.0037 | 0.0038 | 0.0043 | 0.0051 | 0.0067 | 0.0085 | 60% |
| Mg–F | 1.991 | 1 | 0.0040 | 0.0041 | 0.0047 | 0.0057 | 0.0077 | 0.0097 | 59% |
| Mg–F | 1.993 | 2 | 0.0040 | 0.0041 | 0.0047 | 0.0057 | 0.0076 | 0.0097 | 58% |
| Mg–F | 1.994 | 1 | 0.0039 | 0.0040 | 0.0046 | 0.0055 | 0.0074 | 0.0093 | 55% |
| Mg–F | 1.994 | 2 | 0.0040 | 0.0041 | 0.0047 | 0.0057 | 0.0076 | 0.0097 | 58% |
| Mg–F | 1.995 | 1 | 0.0040 | 0.0041 | 0.0048 | 0.0059 | 0.0078 | 0.0100 | 59% |
| Mg–F | 1.995 | 1 | 0.0039 | 0.0040 | 0.0046 | 0.0056 | 0.0074 | 0.0094 | 59% |
| Mg–F | 1.996 | 2 | 0.0041 | 0.0042 | 0.0048 | 0.0059 | 0.0079 | 0.0100 | 60% |
| Mg–F | 1.998 | 2 | 0.0041 | 0.0042 | 0.0048 | 0.0060 | 0.0080 | 0.0102 | 60% |
| Mg–F | 2.002 | 2 | 0.0040 | 0.0041 | 0.0047 | 0.0058 | 0.0077 | 0.0098 | 56% |
| Mg–F | 2.005 | 2 | 0.0041 | 0.0042 | 0.0049 | 0.0060 | 0.0080 | 0.0102 | 58% |
| Mg–F | 2.006 | 2 | 0.0041 | 0.0041 | 0.0048 | 0.0059 | 0.0078 | 0.0100 | 56% |
| Mg–F | 2.008 | 2 | 0.0041 | 0.0042 | 0.0049 | 0.0060 | 0.0081 | 0.0103 | 57% |
| Mg–F | 2.008 | 2 | 0.0041 | 0.0042 | 0.0049 | 0.0060 | 0.0080 | 0.0102 | 56% |
| Mg–F | 2.009 | 2 | 0.0041 | 0.0042 | 0.0049 | 0.0060 | 0.0080 | 0.0103 | 56% |
| Zn–F | 1.971 | 1 | 0.0029 | 0.0030 | 0.0036 | 0.0044 | 0.0060 | 0.0076 | 71% |
| Zn–F | 1.971 | 1 | 0.0029 | 0.0030 | 0.0036 | 0.0044 | 0.0059 | 0.0076 | 70% |
| Zn–F | 2.020 | 1 | 0.0032 | 0.0034 | 0.0041 | 0.0052 | 0.0072 | 0.0092 | 60% |
| Zn–F | 2.021 | 1 | 0.0032 | 0.0034 | 0.0041 | 0.0053 | 0.0072 | 0.0093 | 57% |
| Zn–F | 2.040 | 2 | 0.0035 | 0.0037 | 0.0046 | 0.0059 | 0.0081 | 0.0104 | 59% |
| Zn–F | 2.040 | 2 | 0.0035 | 0.0037 | 0.0046 | 0.0059 | 0.0081 | 0.0104 | 60% |
| Zn–F | 2.069 | 2 | 0.0038 | 0.0040 | 0.0051 | 0.0067 | 0.0093 | 0.0120 | 58% |
| Zn–F | 2.069 | 2 | 0.0038 | 0.0040 | 0.0051 | 0.0067 | 0.0093 | 0.0120 | 57% |

Where a shell is narrow, a measurement sees its thermal σ² and the static variance of its lengths added together. By kind, and split at any gap of over 0.2 Å, these are:

| Pair | Contacts in the primitive cell | Mean length (Å) | Static variance (Å²) | Thermal σ² at 20 K (Å²) | At 300 K | Range of lengths (Å) | Range of σ² at 300 K |
| --- | --- | --- | --- | --- | --- | --- | --- |
| Zn–O | 8 | 1.951 | 0.0011 | 0.0027 | 0.0037 | 1.921 to 2.002 | 0.0032 to 0.0043 |
| Mg–F | 30 | 1.994 | 0.0002 | 0.0040 | 0.0057 | 1.958 to 2.009 | 0.0048 to 0.0060 |
| Zn–F | 12 | 2.035 | 0.0011 | 0.0034 | 0.0058 | 1.971 to 2.069 | 0.0044 to 0.0067 |

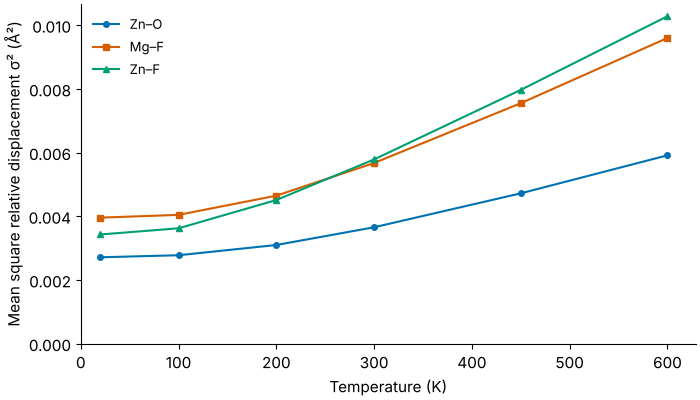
The mean σ² of each kind of near contact in F2. A stiff bond has a small value that rises slowly.

#### Pair distribution

Every pair within 13.5 Å adds a Gaussian of variance σ² at its distance. With ρᵢⱼ(r) the pairs of two elements per Å and per atom, each counted from both of its atoms, ρ the atoms per Å³ and w an element's weight, G(r) = Σ wᵢ·wⱼ·ρᵢⱼ(r)/(⟨w⟩²·r) − 4πr·ρ. Here ρ = 1/11.199. For X-rays w is taken as the atomic number, and for neutrons it is the natural element's scattering length in pymatgen's table. At 300 K, in 1/Å²:

| r (Å) | X-rays | neutrons |
| --- | --- | --- |
| 1.20 | −1.35 | −1.35 |
| 1.30 | −1.46 | −1.46 |
| 1.40 | −1.57 | −1.57 |
| 1.50 | −1.68 | −1.68 |
| 1.60 | −1.80 | −1.80 |
| 1.70 | −1.90 | −1.90 |
| 1.80 | −1.57 | −1.56 |
| 1.90 | 3.30 | 3.24 |
| 2.00 | 7.20 | 7.31 |
| 2.10 | 1.98 | 1.65 |
| 2.20 | −1.87 | −2.00 |
| 2.30 | −2.55 | −2.55 |
| 2.40 | −2.56 | −2.41 |
| 2.50 | −2.23 | −1.61 |
| 2.60 | −2.01 | −1.04 |
| 2.70 | −1.54 | 0.07 |
| 2.80 | −0.83 | 1.60 |
| 2.90 | −0.30 | 1.64 |
| 3.00 | 2.45 | 1.63 |
| 3.10 | 5.18 | 2.07 |
| 3.20 | 3.00 | 0.43 |
| 3.30 | 1.36 | −0.79 |
| 3.40 | −0.68 | −1.41 |
| 3.50 | 0.06 | −0.47 |
| 3.60 | 3.77 | 1.80 |
| 3.70 | 3.72 | 1.42 |
| 3.80 | −0.11 | −1.06 |
| 3.90 | −1.52 | −1.36 |
| 4.00 | −0.96 | −0.27 |
| 4.10 | −0.81 | −0.24 |
| 4.20 | −1.72 | −1.34 |
| 4.30 | −2.53 | −2.34 |
| 4.40 | −1.91 | −2.08 |
| 4.50 | 0.12 | −0.47 |
| 4.60 | 2.10 | 1.41 |
| 4.70 | 2.61 | 2.39 |
| 4.80 | 1.63 | 2.13 |
| 4.90 | −0.54 | 0.61 |
| 5.00 | −2.15 | −0.45 |
| 5.10 | −2.30 | −0.49 |
| 5.20 | −1.90 | −0.40 |
| 5.30 | −0.56 | −0.18 |
| 5.40 | 1.82 | 0.82 |
| 5.50 | 3.76 | 1.98 |
| 5.60 | 4.10 | 2.11 |
| 5.70 | 2.47 | 0.99 |
| 5.80 | 0.25 | −0.27 |
| 5.90 | 0.09 | −0.37 |
| 6.00 | 0.63 | −0.42 |
| 6.10 | 0.14 | −1.00 |
| 6.20 | −0.43 | −1.65 |
| 6.30 | −1.21 | −2.16 |
| 6.40 | −1.65 | −1.78 |
| 6.50 | −1.45 | −1.08 |
| 6.60 | −1.44 | −1.16 |
| 6.70 | −1.35 | −1.36 |
| 6.80 | −1.09 | −1.06 |
| 6.90 | −0.03 | 0.24 |
| 7.00 | 1.75 | 2.18 |
| 7.10 | 3.00 | 3.62 |
| 7.20 | 3.31 | 3.79 |
| 7.30 | 2.38 | 2.65 |
| 7.40 | 0.87 | 1.01 |
| 7.50 | −0.36 | −0.53 |
| 7.60 | −0.53 | −1.03 |
| 7.70 | 0.45 | −0.52 |
| 7.80 | 0.10 | −0.55 |
| 7.90 | −2.08 | −1.54 |
| 8.00 | −3.32 | −2.07 |

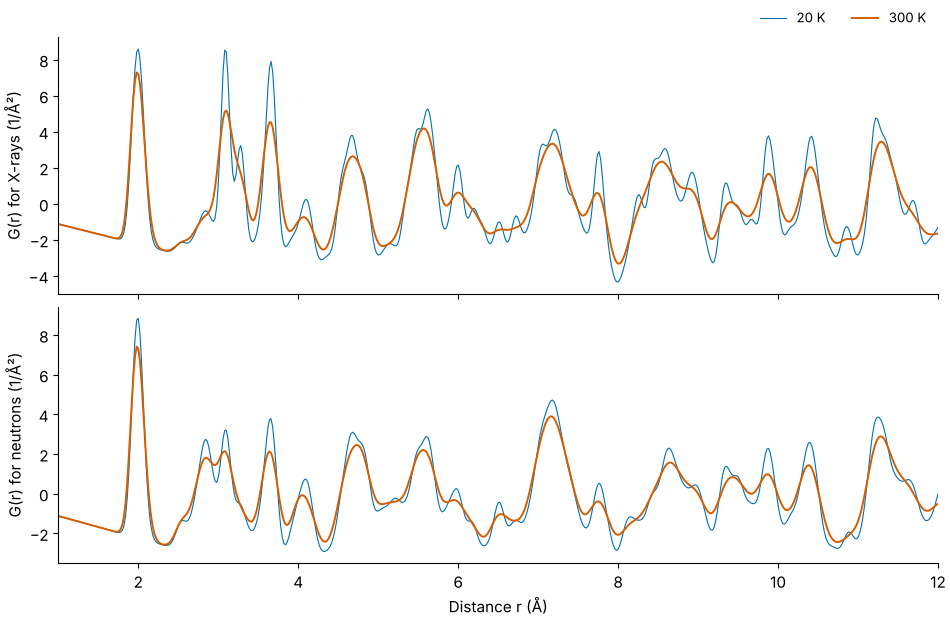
The reduced pair distribution function of F2 at 20 and 300 K, weighted for X-rays and for neutrons. The peaks' widths come from harmonic vibration alone, with no instrument's blur.

#### Kinetic energies and isotopes

An atom's kinetic energy K is half of its share of every mode's energy, and its mean force constant is its mass times its mean square angular frequency. K exceeds the classical 3kT/2 by an amount that, when hot, goes as the force constant over the mass, so among one element's sites the stiffest draws the heavy isotopes most. Modes too soft to count elsewhere are given their classical energy here. For a nominal isotope one unit heavier than the element's mean mass m, whether or not it has one, ln β = (K/kT − 3/2)/(m + 1), to first order in the mass. For the first site below at 300 K that is (56.803/25.852 − 1.5)/(16.00 + 1) = 41.02×10⁻³. Between two phases at equilibrium the difference of their 1000 ln β is the vibrational part of the fractionation, per thousand. In the heaviest elements the nucleus's size matters more.

| Element | Atoms | Nearest neighbour (Å) | K at 20 K (meV) | K at 300 K | K at 600 K | Force constant (N/m) | 1000 ln β at 300 K | At 600 K |
| --- | --- | --- | --- | --- | --- | --- | --- | --- |
| O | 1 | 1.921 | 46.649 | 56.803 | 87.292 | 254 | 41.02 | 11.08 |
| O | 1 | 1.921 | 46.646 | 56.802 | 87.291 | 254 | 41.01 | 11.08 |
| F | 1 | 1.971 | 27.930 | 46.130 | 81.395 | 117 | 14.22 | 3.71 |
| F | 1 | 1.971 | 27.944 | 46.139 | 81.400 | 118 | 14.24 | 3.72 |
| F | 1 | 1.993 | 29.240 | 46.801 | 81.754 | 129 | 15.52 | 4.06 |
| F | 1 | 1.967 | 28.787 | 46.672 | 81.693 | 127 | 15.27 | 4.00 |
| F | 1 | 1.991 | 30.473 | 47.160 | 81.929 | 134 | 16.21 | 4.23 |
| F | 1 | 1.965 | 28.901 | 46.738 | 81.729 | 128 | 15.40 | 4.04 |
| F | 1 | 1.994 | 27.734 | 46.000 | 81.318 | 115 | 13.97 | 3.64 |
| F | 1 | 1.974 | 29.333 | 46.859 | 81.789 | 130 | 15.63 | 4.09 |
| F | 1 | 1.995 | 30.289 | 47.060 | 81.874 | 132 | 16.02 | 4.18 |
| F | 1 | 1.994 | 29.192 | 46.776 | 81.741 | 128 | 15.47 | 4.05 |
| F | 1 | 1.995 | 27.740 | 46.002 | 81.319 | 115 | 13.97 | 3.64 |
| F | 1 | 1.979 | 28.832 | 46.592 | 81.643 | 125 | 15.11 | 3.95 |
| F | 1 | 1.958 | 29.181 | 46.823 | 81.773 | 129 | 15.56 | 4.08 |
| F | 1 | 1.961 | 28.930 | 46.692 | 81.702 | 127 | 15.31 | 4.01 |
| Mg | 1 | 1.967 | 32.186 | 48.254 | 82.539 | 196 | 14.49 | 3.81 |
| Mg | 1 | 1.961 | 32.351 | 48.464 | 82.658 | 200 | 14.81 | 3.90 |
| Mg | 1 | 1.974 | 31.940 | 48.061 | 82.428 | 191 | 14.19 | 3.72 |
| Mg | 1 | 1.958 | 32.358 | 48.469 | 82.662 | 200 | 14.81 | 3.90 |
| Mg | 1 | 1.965 | 32.030 | 48.128 | 82.465 | 193 | 14.29 | 3.75 |
| Zn | 1 | 2.002 | 18.169 | 42.187 | 79.308 | 183 | 1.99 | 0.51 |
| Zn | 1 | 1.921 | 18.724 | 42.746 | 79.626 | 218 | 2.31 | 0.60 |
| Zn | 1 | 2.002 | 18.167 | 42.187 | 79.307 | 183 | 1.99 | 0.51 |
| Zn | 1 | 1.921 | 18.729 | 42.748 | 79.627 | 218 | 2.31 | 0.60 |

### Limits

The motion is harmonic, so the peaks are symmetric. These values have no error bar of their own. With the force constants interpolated between the supercell's own wave vectors, F2 has imaginary modes down to 0.42i THz, which are left out of any sum that meets them. At q = (2/3, 0, 0) in the conventional cell's reciprocal axes, interpolation gives 0.42i THz, and a supercell that holds that wave vector gives 0.48 THz. So that mode is an artefact of the interpolation. False softness tends to overstate the atoms' thermal motion, and makes other values that hang on the lowest modes less sure. No separate long-range electric term is added to the phonons, so the splitting of longitudinal from transverse optical modes is missing at Γ and rough near it.

## Optical properties of Mg5Zn4O2F14 in polymorph F2

Values are for ordering F2-1 (Cm) alone. It stands for 97% of this polymorph's weight at 300 K, which includes any orderings that have no DFT of their own.

#### Set-up

The cell has 25 atoms, and these vectors in Å, which fix the axes x, y and z and all fractional coordinates: a₁ = (0.0000, 3.0935, 0.0000); a₂ = (-0.0560, 0.0000, 4.6656); a₃ = (19.3363, -1.5468, -0.0098). The ground state is that of r²SCAN+rVV10 in VASP, at 600 eV on an 8×5×2 mesh, with 168 valence electrons.

(This output is printed above, under “Charges and bonding of Mg5Zn4O2F14 in polymorph F2”.)

Its density was then held while many empty bands were found on other meshes. ε₂ is the sum of the squared dipoles of all the vertical transitions at each energy, integrated by tetrahedra, and ε₁ follows from it by the Kramers–Kronig relation. This treats electrons and holes as independent, so it has no excitons, no local fields and no transitions that need a phonon. These are the optical run's main settings.

```
ENCUT = 600
NBANDS = 177
ISMEAR = -5
SIGMA = 0.03
METAGGA = R2SCAN
LUSE_VDW = True
BPARAM = 11.95
CPARAM = 0.0093
ICHARG = 11
LOPTICS = True
OMEGAMAX = 120
NEDOS = 12001
CSHIFT = 1e-06
```

#### Convergence

On the 7×4×1 mesh VASP's real part begins with the static tensor:

```
  frequency dependent      REAL DIELECTRIC FUNCTION (independent particle, no local field effects) density-density
     E(ev)        X           Y           Z          XY          YZ          ZX
    0.000000    2.190105    2.261059    2.216274   -0.000000   -0.000000   -0.000592
```

On the 9×6×2 mesh VASP's real part begins with the static tensor:

```
  frequency dependent      REAL DIELECTRIC FUNCTION (independent particle, no local field effects) density-density
     E(ev)        X           Y           Z          XY          YZ          ZX
    0.000000    2.201141    2.275355    2.229517   -0.000000   -0.000000   -0.001183
```

| Mesh | Distinct points | Bands | Complete to (eV) | Least direct gap (eV) | ε₁(0) along x | Along y | Along z | Mean |
| --- | --- | --- | --- | --- | --- | --- | --- | --- |
| 7×4×1 | 15 | 184 | 28.8 | 2.536 | 2.190 | 2.261 | 2.216 | 2.223 |
| 9×6×2 | 56 | 192 | 29.77 | 2.536 | 2.201 | 2.275 | 2.229 | 2.235 |

A run is complete up to its top band's lowest level, measured from the valence top. VASP rounds the number of bands up to suit its processors, so two meshes can have unlike numbers. The finer mesh is the one used from here on. As a check, the static limit was also summed directly from the dipoles at the mesh's points, as ε = 1 + (8π e²/V) Σ w r²/ΔE, where r² is the squared dipole as a mean over x, y and z, with e² = 14.400 eV Å, V = 279.08 Å³ and w each point's weight with its spins. That gives 2.242, against 2.235 from VASP. Up to 26 eV, where both runs are complete, this sum is 2.160 on the coarser mesh and 2.156 on the finer. The table shows how this sum and the oscillator strengths build up with the transitions' energy.

| Up to (eV) | ε₁(0) so far | Electrons' worth of strength |
| --- | --- | --- |
| 3 | 1.011 | 0.01 |
| 4 | 1.058 | 0.13 |
| 5 | 1.091 | 0.27 |
| 6 | 1.118 | 0.44 |
| 7 | 1.157 | 0.78 |
| 8 | 1.197 | 1.24 |
| 9 | 1.270 | 2.31 |
| 10 | 1.350 | 3.79 |
| 12 | 1.498 | 7.40 |
| 14 | 1.645 | 12.43 |
| 16 | 1.774 | 18.29 |
| 18 | 1.890 | 25.09 |
| 20 | 2.000 | 33.13 |
| 22 | 2.078 | 39.98 |
| 24 | 2.125 | 45.05 |
| 26 | 2.156 | 48.92 |
| 28 | 2.180 | 52.50 |
| 30 | 2.200 | 55.89 |
| all | 2.242 | 65.56 |

A complete set of bands would give about the cell's 168 electrons, so 102 are missing, all in transitions above 29.77 eV. One electron's strength at the energy ΔE adds (4π e² ħ²/mV)/ΔE² = 4.94 eV²/ΔE² to the static permittivity. So the permittivity here is too low, by at most 102 × 4.94/29.77² = 0.57, and by less as far as those transitions lie higher.

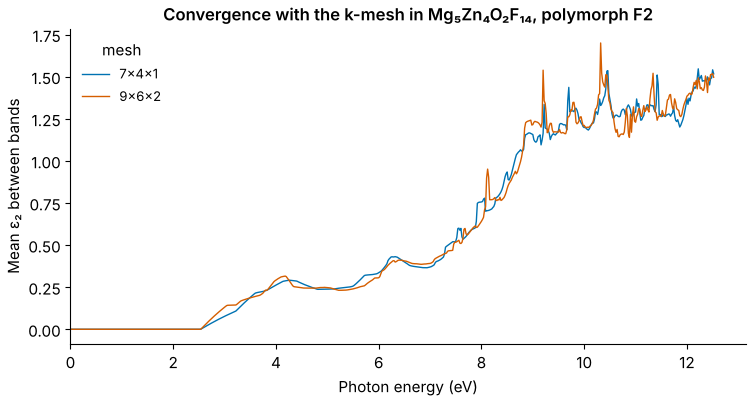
The mean ε₂ of transitions between bands on each k-mesh, as calculated, with no shift and no further smoothing.

#### The gap

The band edges were sought on the finer mesh and in a further run at the held density, at Γ and at the band edges' own points. These are VASP's levels in eV round the gap, where the edges and the least direct gap lie.

```
 k-point     1 :       0.0000    0.0000    0.0000
  band No.  band energies     occupation
     83       0.9142      2.00000
     84       1.5990      2.00000
     85       4.1354      0.00000
     86       6.4356      0.00000
```

So r²SCAN+rVV10 has the valence top at Γ and the conduction bottom at Γ, and its gap is 4.1354 − 1.5990 = 2.536 eV. The least direct gap is 2.536 eV, at Γ.

A semilocal functional tends to make gaps too narrow, so the levels were calculated again in the hybrid HSE06. A gap needs fewer k-points than a spectrum does. It was run at 500 eV on a 5×4×1 mesh, with the band edges' own points added at no weight where the mesh lacks them. r²SCAN was run first with the same settings and no rVV10, to give the starting orbitals and a gap to compare with.

```
 k-point     1 :       0.0000    0.0000    0.0000
  band No.  band energies     occupation
     83       0.9279      2.00000
     84       1.6145      2.00000
     85       4.1965      0.00000
     86       6.5018      0.00000
```

Its gap is 4.1965 − 1.6145 = 2.582 eV, and its least direct gap among these few points 2.582 eV. The hybrid then took these settings and cycles.

```
ENCUT = 500
NBANDS = 92
GGA = PE
LHFCALC = True
HFSCREEN = 0.20787
PRECFOCK = Fast
```

```
       N       E                     dE             d eps       ncg     rms          rms(c)
DAV:   1    -0.148480942380E+03   -0.14848E+03   -0.10515E+00  3792   0.635E+01    0.596E-01
DAV:   2    -0.148530720661E+03   -0.49778E-01   -0.48100E-01  3248   0.582E+00    0.594E-01
DAV:   3    -0.148530082422E+03    0.63824E-03   -0.16388E-02  3152   0.360E+00    0.426E-01
DAV:   4    -0.148529351512E+03    0.73091E-03   -0.51307E-03  2304   0.207E+00    0.284E-01
DAV:   5    -0.148529200191E+03    0.15132E-03   -0.88772E-04  1356   0.749E-01    0.203E-01
DAV:   6    -0.148529216655E+03   -0.16464E-04   -0.12696E-03  1540   0.302E-01    0.141E-01
DAV:   7    -0.148529200571E+03    0.16083E-04   -0.30627E-04  1144   0.198E-01
   1 F= -.14852920E+03 E0= -.14852920E+03  d E =-.140424E-21
```

These are its levels at every point that was run.

```
 k-point     1 :       0.0000    0.0000    0.0000
  band No.  band energies     occupation
     83      -0.0960      2.00000
     84       0.6404      2.00000
     85       4.5984      0.00000
     86       6.9111      0.00000
 k-point     2 :       0.2000    0.0000    0.0000
  band No.  band energies     occupation
     83      -0.5806      2.00000
     84      -0.1838      2.00000
     85       5.8124      0.00000
     86       7.7180      0.00000
 k-point     3 :       0.4000    0.0000    0.0000
  band No.  band energies     occupation
     83      -0.9648      2.00000
     84      -0.5995      2.00000
     85       7.9704      0.00000
     86       8.8950      0.00000
 k-point     4 :       0.0000    0.2500    0.0000
  band No.  band energies     occupation
     83      -0.3129      2.00000
     84       0.4388      2.00000
     85       5.4720      0.00000
     86       7.4077      0.00000
 k-point     5 :       0.2000    0.2500    0.0000
  band No.  band energies     occupation
     83      -0.3634      2.00000
     84      -0.1051      2.00000
     85       6.4555      0.00000
     86       8.2126      0.00000
 k-point     6 :       0.4000    0.2500    0.0000
  band No.  band energies     occupation
     83      -0.6561      2.00000
     84      -0.5946      2.00000
     85       8.3040      0.00000
     86       9.4621      0.00000
 k-point     7 :      -0.4000    0.2500    0.0000
  band No.  band energies     occupation
     83      -0.6562      2.00000
     84      -0.5947      2.00000
     85       8.3039      0.00000
     86       9.4621      0.00000
 k-point     8 :      -0.2000    0.2500    0.0000
  band No.  band energies     occupation
     83      -0.3634      2.00000
     84      -0.1052      2.00000
     85       6.4556      0.00000
     86       8.2133      0.00000
 k-point     9 :       0.0000    0.5000    0.0000
  band No.  band energies     occupation
     83      -0.0248      2.00000
     84      -0.0225      2.00000
     85       7.1962      0.00000
     86       7.2004      0.00000
 k-point    10 :       0.2000    0.5000    0.0000
  band No.  band energies     occupation
     83      -0.2839      2.00000
     84      -0.2825      2.00000
     85       7.9790      0.00000
     86       7.9834      0.00000
 k-point    11 :       0.4000    0.5000    0.0000
  band No.  band energies     occupation
     83      -0.5378      2.00000
     84      -0.5365      2.00000
     85       9.2201      0.00000
     86       9.2240      0.00000
```

The valence top lies at Γ and the conduction bottom at Γ, so the gap is 4.5984 − 0.6404 = 3.958 eV. Among these points the least direct gap is 3.958 eV, at Γ. At the same settings the hybrid thus changes the gap by +1.376 eV. Those settings, with no rVV10, a lower cutoff and fewer points, take the gap from r²SCAN+rVV10's 2.536 to 2.582 eV, which no error bar here covers. Against the gap of the spectrum's own bands, HSE06's lies 3.9580 − 2.5364 = 1.4216 eV higher. Moving all their empty levels up by that puts their least direct gap at 2.536 + 1.422 = 3.96 eV.

For an error bar both were run again on a 4×3×1 mesh. First r²SCAN, then HSE06:

```
 k-point     1 :       0.0000    0.0000    0.0000
  band No.  band energies     occupation
     83       0.9311      2.00000
     84       1.6188      2.00000
     85       4.1978      0.00000
     86       6.5026      0.00000
```

```
 k-point     1 :       0.0000    0.0000    0.0000
  band No.  band energies     occupation
     83      -0.0941      2.00000
     84       0.6394      2.00000
     85       4.6021      0.00000
     86       6.9124      0.00000
```

Here the gaps are 4.1978 − 1.6188 = 2.579 eV and 4.6021 − 0.6394 = 3.963 eV, so the hybrid's change is +1.384 eV. HSE06's gaps on the two meshes differ by |3.9580 − 3.9627| = 0.0047 eV.

Spin–orbit coupling was left out, since no p, d or f shell of arsenic or a heavier element makes up 5% of either band edge.

#### Which transitions are allowed

A transition's oscillator strength along an axis is f = ΔE |r|² / (ħ²/2m), with r the dipole between its two states, read from VASP's file WAVEDER. It is added up over degenerate levels, for one spin. ħ²/2m is 3.810 eV Å². Here and below, physical constants are CODATA's. V1 is the highest filled band and C1 the lowest empty one. Here a transition counts as allowed if f reaches 0.05 along some axis, as forbidden if it stays under 0.001, and as weak in between. These are the lowest at the points of the further run, among those from at most the 11 highest filled bands to at most the 7 lowest empty ones, with r²SCAN+rVV10's own energies.

At Γ:

| ΔE (eV) | From | To | r² along x, y, z (Å²) | f along x | f along y | f along z | Kind |
| --- | --- | --- | --- | --- | --- | --- | --- |
| 2.536 | V1 (O p 62% and Zn d 33%) | C1 (Zn s 54%, O s 19% and F p 11%) | 0.0000, 1.6765, 0.0000 | 0.0000 | 1.1161 | 0.0000 | allowed |
| 3.221 | V2 (O p 48%, Zn d 35% and F p 12%) | C1 (Zn s 54%, O s 19% and F p 11%) | 0.0002, 0.0000, 1.2326 | 0.0001 | 0.0000 | 1.0421 | allowed |
| 3.747 | V3 (O p 56% and Zn d 28%) | C1 (Zn s 54%, O s 19% and F p 11%) | 0.0000, 0.0000, 0.0000 | 0.0000 | 0.0000 | 0.0000 | forbidden |
| 3.824 | V4 (O p 38%, Zn d 37% and F p 16%) | C1 (Zn s 54%, O s 19% and F p 11%) | 0.5362, 0.0000, 0.0001 | 0.5382 | 0.0000 | 0.0001 | allowed |
| 4.318 | V5 (Zn d 43%, O p 26% and F p 23%) | C1 (Zn s 54%, O s 19% and F p 11%) | 0.0274, 0.0000, 0.0000 | 0.0311 | 0.0000 | 0.0000 | weak |
| 4.505 | V6 (F p 53% and Zn d 46%) | C1 (Zn s 54%, O s 19% and F p 11%) | 0.0000, 0.0140, 0.0000 | 0.0000 | 0.0166 | 0.0000 | weak |
| 4.526 | V7 (Zn d 38%, F p 34% and O p 22%) | C1 (Zn s 54%, O s 19% and F p 11%) | 0.0000, 0.0000, 0.0780 | 0.0000 | 0.0000 | 0.0926 | allowed |
| 4.566 | V8 (F p 50% and Zn d 46%) | C1 (Zn s 54%, O s 19% and F p 11%) | 0.0000, 0.0000, 0.0000 | 0.0000 | 0.0000 | 0.0000 | forbidden |
| 4.837 | V1 (O p 62% and Zn d 33%) | C2 (Zn s 40%, O p 19% and F s 18%) | 0.0000, 0.0000, 0.0000 | 0.0000 | 0.0000 | 0.0000 | forbidden |
| 4.867 | V9 (F p 99%) | C1 (Zn s 54%, O s 19% and F p 11%) | 0.0003, 0.0000, 0.0026 | 0.0004 | 0.0000 | 0.0033 | weak |
| 5.147 | V10 (F p 98%) | C1 (Zn s 54%, O s 19% and F p 11%) | 0.0000, 0.0000, 0.0098 | 0.0000 | 0.0000 | 0.0132 | weak |
| 5.187 | V11 (F p 81% and Zn d 14%) | C1 (Zn s 54%, O s 19% and F p 11%) | 0.0798, 0.0000, 0.0001 | 0.1087 | 0.0000 | 0.0001 | allowed |

The lowest transition, at Γ, goes from O p 62% and Zn d 33% to Zn s 54%, O s 19% and F p 11%. It is allowed, with f = 1.116 along y.

#### The spectrum

These are rows of VASP's imaginary part, every 0.1 eV and then every 0.5, on the 9×6×2 mesh, from just under the gap, before any shift.

```
  frequency dependent IMAGINARY DIELECTRIC FUNCTION (independent particle, no local field effects) density-density
     E(ev)      X         Y         Z        XY        YZ        ZX
    2.300000    0.000000    0.000000    0.000000    0.000000    0.000000    0.000000
    2.400000    0.000000    0.000000    0.000000    0.000000    0.000000    0.000000
    2.500000    0.000000    0.000000    0.000000    0.000000    0.000000    0.000000
    2.600000    0.000000    0.056847    0.002834    0.000000   -0.000000   -0.000034
    2.700000    0.000001    0.142959    0.007726    0.000000   -0.000000   -0.000093
    2.800000    0.000002    0.223575    0.013079    0.000000   -0.000000   -0.000158
    2.900000    0.000003    0.298696    0.018894    0.000000   -0.000000   -0.000228
    3.000000    0.000004    0.368322    0.025171    0.000000   -0.000000   -0.000304
    3.100000    0.000005    0.394489    0.033952    0.000000   -0.000000   -0.000409
    3.200000    0.000007    0.385323    0.045214    0.000000   -0.000000   -0.000543
    3.300000    0.003160    0.374692    0.114819    0.000000   -0.000000   -0.001216
    3.400000    0.007517    0.334514    0.189941   -0.000000   -0.000000   -0.001897
    3.500000    0.012227    0.290210    0.257931   -0.000000   -0.000000   -0.002481
    3.600000    0.017288    0.248249    0.320215   -0.000000   -0.000000   -0.002983
    3.700000    0.022703    0.212696    0.377302   -0.000000   -0.000000   -0.003409
    3.800000    0.062876    0.212988    0.423704   -0.000000   -0.000000   -0.003411
    3.900000    0.198527    0.212451    0.365028   -0.000000   -0.000000   -0.001098
    4.000000    0.310523    0.211843    0.353843   -0.000000   -0.000000   -0.000196
    4.100000    0.370978    0.212101    0.349956   -0.000000   -0.000000   -0.000078
    4.200000    0.377923    0.212520    0.348809   -0.000000   -0.000000   -0.000624
    4.300000    0.295895    0.204725    0.308781   -0.000000   -0.000000   -0.000428
    4.400000    0.275683    0.191427    0.284805   -0.000000   -0.000000    0.000270
    4.500000    0.280197    0.179603    0.278014   -0.000000   -0.000000    0.000665
    4.600000    0.285987    0.169715    0.277687   -0.000000   -0.000000    0.000930
    4.700000    0.294352    0.159944    0.279226   -0.000000   -0.000000    0.001163
    4.800000    0.295549    0.158735    0.281256   -0.000000   -0.000000    0.001114
    4.900000    0.304903    0.156323    0.282104   -0.000000   -0.000000    0.001184
    5.000000    0.321927    0.151124    0.268464   -0.000000   -0.000000    0.001634
    5.100000    0.322438    0.152191    0.250788   -0.000000   -0.000000    0.001320
    5.200000    0.309256    0.150640    0.238178   -0.000000   -0.000000    0.000437
    5.300000    0.310925    0.149855    0.234263   -0.000000   -0.000000    0.000440
    5.400000    0.319104    0.149626    0.233396   -0.000000   -0.000000    0.000186
    5.500000    0.329298    0.151176    0.238266   -0.000000   -0.000000   -0.000165
    5.600000    0.344456    0.154324    0.246383   -0.000000   -0.000000   -0.000603
    5.700000    0.356029    0.159285    0.253834   -0.000000   -0.000000   -0.001757
    5.800000    0.363784    0.204201    0.264877   -0.000000   -0.000000   -0.002031
    5.900000    0.373354    0.246932    0.274818   -0.000000   -0.000000   -0.002523
    6.000000    0.375060    0.246469    0.296042   -0.000000   -0.000000   -0.002571
    6.100000    0.402053    0.288449    0.366120   -0.000000   -0.000000   -0.001684
    6.200000    0.429526    0.334651    0.394378   -0.000000   -0.000000   -0.000347
    6.300000    0.464822    0.352015    0.406503   -0.000000   -0.000000    0.001814
    6.400000    0.471301    0.340577    0.419955   -0.000000   -0.000000    0.003182
    6.500000    0.463246    0.362950    0.391687   -0.000000   -0.000000    0.001512
    6.600000    0.466908    0.362326    0.358437   -0.000000   -0.000000    0.001184
    6.700000    0.459061    0.360127    0.348316   -0.000000   -0.000000    0.001002
    6.800000    0.438699    0.362801    0.356874   -0.000000   -0.000000    0.001166
    6.900000    0.429046    0.363293    0.370104   -0.000000   -0.000000    0.003574
    7.000000    0.434735    0.363716    0.374189   -0.000000   -0.000000    0.005446
    7.100000    0.449059    0.398571    0.410970   -0.000000   -0.000000    0.006575
    7.200000    0.469364    0.428241    0.409847   -0.000000   -0.000000    0.006433
    7.300000    0.490219    0.451923    0.407922   -0.000000   -0.000000    0.010854
    7.400000    0.513866    0.451078    0.435487   -0.000000   -0.000000    0.007439
    7.500000    0.632158    0.447530    0.469093   -0.000000   -0.000000    0.009079
    7.600000    0.506650    0.454521    0.566403   -0.000000   -0.000000    0.003438
    7.700000    0.509801    0.484741    0.664498   -0.000000   -0.000000    0.003012
    7.800000    0.551915    0.522295    0.689939   -0.000000   -0.000000    0.010385
    7.900000    0.586345    0.547098    0.666533   -0.000000   -0.000000    0.018400
    8.000000    0.650573    0.573502    0.698961   -0.000000   -0.000000    0.015073
    8.100000    0.714956    0.776359    1.375690   -0.000000   -0.000000   -0.000681
    8.200000    0.716306    0.787649    0.803726   -0.000000   -0.000000    0.001249
    8.300000    0.733260    0.759660    0.798859   -0.000000   -0.000000   -0.001936
    8.400000    0.754369    0.812430    0.737173   -0.000000   -0.000000   -0.034912
    8.500000    0.799196    0.853146    0.854509   -0.000000   -0.000000   -0.031795
    8.600000    0.839404    0.865846    0.995377   -0.000000   -0.000000   -0.025558
    8.700000    0.890254    0.815152    1.094982   -0.000000   -0.000000   -0.005868
    8.800000    1.069417    0.849028    1.247727   -0.000000   -0.000000   -0.001852
    8.900000    1.150415    0.950967    1.603866   -0.000000   -0.000000    0.020771
    9.000000    1.108686    1.113839    1.422752   -0.000000   -0.000000    0.016087
    9.100000    1.079377    1.212807    1.390309   -0.000000   -0.000000    0.008303
    9.200000    1.889553    1.852120    1.458092   -0.000000   -0.000000    0.019037
    9.300000    1.153064    1.217057    1.149000   -0.000000   -0.000000    0.000343
    9.400000    1.133245    1.219647    1.157648   -0.000000   -0.000000    0.004608
    9.500000    1.127691    1.242800    1.139276   -0.000000   -0.000000    0.000090
    9.600000    1.155612    1.219099    1.123540   -0.000000   -0.000000   -0.015912
    9.700000    1.366402    1.298208    1.179433   -0.000000   -0.000000    0.041741
    9.800000    1.359367    1.390227    1.272490   -0.000000   -0.000000   -0.023753
    9.900000    1.181701    1.421999    1.093178   -0.000000   -0.000000   -0.008229
   10.000000    1.123833    1.410575    1.095518   -0.000000   -0.000000   -0.000630
   10.100000    1.116969    1.337844    1.148692   -0.000000   -0.000000    0.001628
   10.200000    1.238044    1.386751    1.219939   -0.000000   -0.000000   -0.007304
   10.300000    1.241340    1.619973    1.324015   -0.000000   -0.000000   -0.021679
   10.400000    1.255647    1.613792    1.363687   -0.000000   -0.000000   -0.039766
   10.500000    1.317558    1.407568    1.307868   -0.000000   -0.000000   -0.007323
   10.600000    1.171968    1.286500    1.113565   -0.000000   -0.000000    0.071417
   10.700000    1.154349    1.281988    1.027763   -0.000000   -0.000000    0.003706
   10.800000    1.256690    1.278769    1.088433   -0.000000   -0.000000    0.005050
   10.900000    1.292346    1.596115    1.335363   -0.000000   -0.000000   -0.027183
   11.000000    1.180373    1.237662    1.270770   -0.000000   -0.000000    0.019291
   11.100000    1.229187    1.257582    1.295321   -0.000000   -0.000000    0.002310
   11.200000    1.333668    1.347515    1.230725   -0.000000   -0.000000   -0.022166
   11.300000    1.342640    1.661738    1.454626   -0.000000   -0.000000    0.001613
   11.400000    1.331598    1.350587    1.229381   -0.000000   -0.000000    0.001789
   11.500000    1.329025    1.232459    1.202821   -0.000000   -0.000000   -0.012374
   11.600000    1.339798    1.282648    1.304648   -0.000000   -0.000000   -0.008923
   11.700000    1.277750    1.364949    1.371580   -0.000000   -0.000000    0.019201
   11.800000    1.262167    1.391955    1.272324   -0.000000   -0.000000    0.011430
   11.900000    1.183795    1.420706    1.217875   -0.000000   -0.000000   -0.007778
   12.000000    1.319130    1.556641    1.304471   -0.000000   -0.000000   -0.018965
   12.100000    1.334861    1.544338    1.284242   -0.000000   -0.000000    0.001584
   12.200000    1.436952    1.501904    1.318072   -0.000000   -0.000000    0.002397
   12.300000    1.353596    1.506530    1.349417   -0.000000   -0.000000   -0.021351
   12.400000    1.305723    1.508631    1.350280   -0.000000   -0.000000   -0.052291
   12.500000    1.470676    1.546013    1.480271   -0.000000   -0.000000    0.023047
   13.000000    1.531721    1.551814    1.368910   -0.000000   -0.000000    0.000215
   13.500000    1.335356    1.748506    1.625660   -0.000000   -0.000000   -0.063034
   14.000000    1.332286    1.829766    1.862097   -0.000000   -0.000000   -0.028064
   14.500000    1.761361    1.781570    1.530300   -0.000000   -0.000000    0.060990
   15.000000    1.352552    1.674633    1.256012   -0.000000   -0.000000   -0.027747
   15.500000    1.519224    1.670199    1.290074   -0.000000   -0.000000   -0.036838
   16.000000    1.426636    1.773207    1.257562   -0.000000   -0.000000   -0.027252
   16.500000    1.385746    1.872163    1.323788   -0.000000   -0.000000   -0.017953
   17.000000    1.438757    1.540222    1.370773   -0.000000   -0.000000   -0.024457
   17.500000    1.780020    1.654336    1.532339   -0.000000   -0.000000   -0.005644
   18.000000    1.657920    1.421678    1.713950   -0.000000   -0.000000    0.012104
   18.500000    1.682390    1.400229    1.882564   -0.000000   -0.000000    0.023383
   19.000000    1.655484    1.491709    1.903672   -0.000000   -0.000000   -0.044668
   19.500000    1.606548    1.460960    1.674874   -0.000000   -0.000000   -0.009275
   20.000000    1.518018    1.389633    1.594998   -0.000000   -0.000000   -0.050119
   20.500000    1.336473    1.316590    1.337877   -0.000000   -0.000000   -0.006463
   21.000000    1.310763    1.318994    1.320074   -0.000000   -0.000000   -0.004626
   21.500000    1.276934    1.190788    1.095317   -0.000000   -0.000000   -0.002145
   22.000000    1.117022    1.050896    0.984558   -0.000000   -0.000000    0.005446
   22.500000    0.956509    0.940418    1.007330   -0.000000   -0.000000   -0.001267
   23.000000    0.871556    0.784630    0.859076   -0.000000   -0.000000    0.051967
   23.500000    0.756675    0.773825    0.772589   -0.000000   -0.000000    0.007909
```

Every transition under 30 eV was moved up by the 1.422 eV that brings the gap to HSE06's, with its dipole kept, and ε₁ was found again. That takes the mean static permittivity from 2.24 to 2.10, with principal values from 2.08 to 2.13.

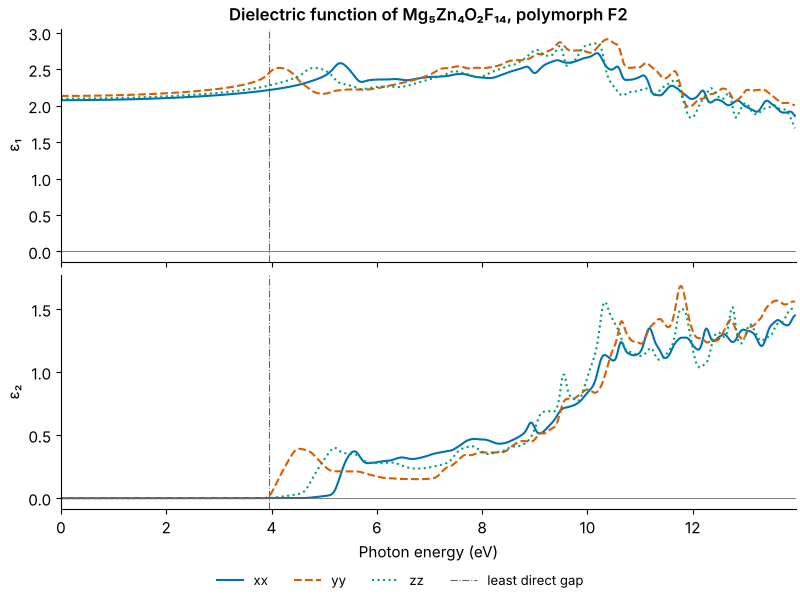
The real (top) and imaginary (bottom) diagonal parts of the dielectric tensor from independent transitions in r²SCAN+rVV10, moved up by 1.42 eV to HSE06's gap, smoothed by 0.05 eV.

The table gives the tensor that results, in the axes above, each value as a mean over 0.02 eV. The complex index is n + ik = √ε, the absorption coefficient is α = 4πk/λ, and the reflectance face on is |(√ε − 1)/(√ε + 1)|². In the table n, k and α are those of the mean of the tensor's diagonal, and R is the mean over its three principal polarisations.

| Energy (eV) | ε₁ xx | ε₁ yy | ε₁ zz | ε₁ xz | ε₂ xx | ε₂ yy | ε₂ zz | ε₂ xz | n | k | α (1/µm) | R (%) |
| --- | --- | --- | --- | --- | --- | --- | --- | --- | --- | --- | --- | --- |
| 0.0 | 2.08 | 2.13 | 2.10 | 0.00 | 0.00 | 0.00 | 0.00 | 0.00 | 1.450 | 0.000 | 0.00 | 3.4 |
| 0.5 | 2.08 | 2.14 | 2.10 | 0.00 | 0.00 | 0.00 | 0.00 | 0.00 | 1.451 | 0.000 | 0.00 | 3.4 |
| 1.0 | 2.08 | 2.14 | 2.10 | 0.00 | 0.00 | 0.00 | 0.00 | 0.00 | 1.453 | 0.000 | 0.00 | 3.4 |
| 1.5 | 2.09 | 2.15 | 2.11 | 0.00 | 0.00 | 0.00 | 0.00 | 0.00 | 1.456 | 0.000 | 0.00 | 3.4 |
| 2.0 | 2.10 | 2.17 | 2.13 | 0.00 | 0.00 | 0.00 | 0.00 | 0.00 | 1.461 | 0.000 | 0.00 | 3.5 |
| 2.5 | 2.12 | 2.20 | 2.15 | 0.00 | 0.00 | 0.00 | 0.00 | 0.00 | 1.468 | 0.000 | 0.00 | 3.6 |
| 3.0 | 2.15 | 2.23 | 2.18 | 0.00 | 0.00 | 0.00 | 0.00 | 0.00 | 1.478 | 0.000 | 0.00 | 3.7 |
| 3.1 | 2.15 | 2.24 | 2.19 | 0.00 | 0.00 | 0.00 | 0.00 | 0.00 | 1.481 | 0.000 | 0.00 | 3.8 |
| 3.2 | 2.16 | 2.25 | 2.19 | 0.00 | 0.00 | 0.00 | 0.00 | 0.00 | 1.483 | 0.000 | 0.00 | 3.8 |
| 3.3 | 2.16 | 2.26 | 2.20 | 0.00 | 0.00 | 0.00 | 0.00 | 0.00 | 1.486 | 0.000 | 0.00 | 3.8 |
| 3.4 | 2.17 | 2.28 | 2.21 | 0.00 | 0.00 | 0.00 | 0.00 | 0.00 | 1.490 | 0.000 | 0.00 | 3.9 |
| 3.5 | 2.18 | 2.29 | 2.22 | 0.00 | 0.00 | 0.00 | 0.00 | 0.00 | 1.493 | 0.000 | 0.00 | 3.9 |
| 3.6 | 2.18 | 2.31 | 2.23 | 0.00 | 0.00 | 0.00 | 0.00 | 0.00 | 1.497 | 0.000 | 0.00 | 4.0 |
| 3.7 | 2.19 | 2.33 | 2.24 | 0.00 | 0.00 | 0.00 | 0.00 | 0.00 | 1.502 | 0.000 | 0.00 | 4.0 |
| 3.8 | 2.20 | 2.36 | 2.25 | 0.00 | 0.00 | 0.00 | 0.00 | 0.00 | 1.507 | 0.000 | 0.00 | 4.1 |
| 3.9 | 2.21 | 2.41 | 2.27 | 0.00 | 0.00 | 0.00 | 0.00 | 0.00 | 1.515 | 0.000 | 0.00 | 4.2 |
| 4.0 | 2.22 | 2.49 | 2.29 | 0.00 | 0.00 | 0.04 | 0.00 | 0.00 | 1.527 | 0.004 | 0.17 | 4.4 |
| 4.1 | 2.23 | 2.52 | 2.30 | 0.00 | 0.00 | 0.12 | 0.01 | 0.00 | 1.534 | 0.014 | 0.59 | 4.4 |
| 4.2 | 2.24 | 2.52 | 2.32 | 0.00 | 0.00 | 0.21 | 0.01 | 0.00 | 1.537 | 0.024 | 1.01 | 4.5 |
| 4.3 | 2.25 | 2.50 | 2.34 | 0.00 | 0.00 | 0.28 | 0.02 | 0.00 | 1.538 | 0.033 | 1.42 | 4.5 |
| 4.4 | 2.27 | 2.45 | 2.37 | 0.00 | 0.00 | 0.35 | 0.02 | 0.00 | 1.537 | 0.041 | 1.82 | 4.6 |
| 4.5 | 2.28 | 2.36 | 2.40 | 0.00 | 0.00 | 0.40 | 0.03 | 0.00 | 1.533 | 0.047 | 2.12 | 4.5 |
| 4.6 | 2.30 | 2.29 | 2.44 | 0.00 | 0.00 | 0.39 | 0.04 | 0.00 | 1.532 | 0.047 | 2.18 | 4.5 |
| 4.7 | 2.32 | 2.24 | 2.51 | 0.00 | 0.00 | 0.38 | 0.10 | 0.00 | 1.537 | 0.052 | 2.46 | 4.6 |
| 4.8 | 2.35 | 2.19 | 2.52 | 0.00 | 0.01 | 0.34 | 0.17 | 0.00 | 1.535 | 0.057 | 2.78 | 4.5 |
| 4.9 | 2.37 | 2.17 | 2.51 | 0.00 | 0.01 | 0.30 | 0.24 | 0.00 | 1.535 | 0.060 | 2.99 | 4.5 |
| 5.0 | 2.41 | 2.16 | 2.49 | 0.00 | 0.02 | 0.26 | 0.31 | 0.00 | 1.535 | 0.063 | 3.19 | 4.5 |
| 5.1 | 2.45 | 2.18 | 2.45 | 0.00 | 0.02 | 0.22 | 0.37 | 0.00 | 1.537 | 0.065 | 3.38 | 4.6 |
| 5.2 | 2.54 | 2.20 | 2.37 | 0.00 | 0.04 | 0.21 | 0.43 | 0.00 | 1.541 | 0.074 | 3.88 | 4.7 |
| 5.3 | 2.59 | 2.21 | 2.31 | 0.00 | 0.17 | 0.21 | 0.37 | 0.00 | 1.543 | 0.081 | 4.36 | 4.7 |
| 5.4 | 2.55 | 2.22 | 2.29 | 0.00 | 0.29 | 0.21 | 0.36 | 0.00 | 1.538 | 0.093 | 5.11 | 4.6 |
| 5.5 | 2.48 | 2.22 | 2.28 | 0.00 | 0.36 | 0.21 | 0.35 | 0.00 | 1.529 | 0.101 | 5.60 | 4.5 |
| 5.6 | 2.38 | 2.22 | 2.25 | 0.00 | 0.38 | 0.21 | 0.35 | 0.00 | 1.516 | 0.104 | 5.91 | 4.4 |
| 5.7 | 2.32 | 2.22 | 2.22 | 0.00 | 0.31 | 0.21 | 0.32 | 0.00 | 1.504 | 0.093 | 5.37 | 4.2 |
| 5.8 | 2.35 | 2.22 | 2.24 | 0.00 | 0.27 | 0.19 | 0.29 | 0.00 | 1.508 | 0.083 | 4.90 | 4.2 |
| 5.9 | 2.36 | 2.23 | 2.25 | 0.00 | 0.28 | 0.18 | 0.28 | 0.00 | 1.511 | 0.082 | 4.89 | 4.3 |
| 6.0 | 2.36 | 2.24 | 2.26 | 0.00 | 0.28 | 0.17 | 0.28 | 0.00 | 1.514 | 0.081 | 4.91 | 4.3 |
| 6.1 | 2.36 | 2.25 | 2.26 | 0.00 | 0.29 | 0.16 | 0.28 | 0.00 | 1.516 | 0.081 | 4.98 | 4.3 |
| 6.2 | 2.36 | 2.27 | 2.27 | 0.00 | 0.29 | 0.16 | 0.28 | 0.00 | 1.519 | 0.080 | 5.05 | 4.3 |
| 6.3 | 2.37 | 2.28 | 2.26 | 0.00 | 0.30 | 0.16 | 0.28 | 0.00 | 1.520 | 0.081 | 5.20 | 4.4 |
| 6.4 | 2.37 | 2.30 | 2.26 | 0.00 | 0.32 | 0.15 | 0.27 | 0.00 | 1.521 | 0.081 | 5.29 | 4.4 |
| 6.5 | 2.35 | 2.32 | 2.26 | 0.00 | 0.33 | 0.15 | 0.25 | 0.00 | 1.522 | 0.080 | 5.28 | 4.4 |
| 6.6 | 2.35 | 2.33 | 2.28 | 0.00 | 0.31 | 0.15 | 0.24 | 0.00 | 1.525 | 0.077 | 5.15 | 4.4 |
| 6.7 | 2.36 | 2.35 | 2.30 | 0.00 | 0.31 | 0.15 | 0.23 | 0.00 | 1.531 | 0.076 | 5.14 | 4.5 |
| 6.8 | 2.38 | 2.37 | 2.32 | 0.00 | 0.32 | 0.15 | 0.23 | 0.00 | 1.537 | 0.076 | 5.23 | 4.6 |
| 6.9 | 2.39 | 2.40 | 2.34 | 0.00 | 0.33 | 0.15 | 0.24 | 0.00 | 1.543 | 0.077 | 5.40 | 4.7 |
| 7.0 | 2.40 | 2.42 | 2.36 | 0.00 | 0.34 | 0.15 | 0.24 | 0.00 | 1.549 | 0.079 | 5.63 | 4.7 |
| 7.1 | 2.40 | 2.46 | 2.38 | 0.00 | 0.35 | 0.16 | 0.25 | 0.00 | 1.555 | 0.082 | 5.90 | 4.8 |
| 7.2 | 2.40 | 2.51 | 2.40 | 0.00 | 0.36 | 0.19 | 0.26 | 0.00 | 1.564 | 0.087 | 6.36 | 5.0 |
| 7.3 | 2.41 | 2.52 | 2.43 | 0.00 | 0.37 | 0.24 | 0.27 | 0.00 | 1.568 | 0.093 | 6.91 | 5.0 |
| 7.4 | 2.41 | 2.51 | 2.46 | 0.00 | 0.37 | 0.25 | 0.29 | 0.00 | 1.572 | 0.097 | 7.28 | 5.1 |
| 7.5 | 2.43 | 2.53 | 2.48 | 0.00 | 0.40 | 0.29 | 0.36 | 0.00 | 1.579 | 0.110 | 8.39 | 5.2 |
| 7.6 | 2.44 | 2.54 | 2.46 | 0.00 | 0.42 | 0.33 | 0.39 | 0.00 | 1.579 | 0.120 | 9.24 | 5.3 |
| 7.7 | 2.43 | 2.51 | 2.43 | 0.00 | 0.46 | 0.35 | 0.41 | 0.00 | 1.574 | 0.129 | 10.08 | 5.2 |
| 7.8 | 2.41 | 2.52 | 2.42 | 0.00 | 0.47 | 0.34 | 0.42 | 0.00 | 1.570 | 0.130 | 10.31 | 5.2 |
| 7.9 | 2.39 | 2.52 | 2.39 | 0.00 | 0.46 | 0.36 | 0.40 | 0.00 | 1.566 | 0.130 | 10.41 | 5.1 |
| 8.0 | 2.39 | 2.51 | 2.40 | 0.00 | 0.47 | 0.36 | 0.36 | 0.00 | 1.565 | 0.127 | 10.33 | 5.1 |
| 8.1 | 2.38 | 2.52 | 2.44 | 0.00 | 0.46 | 0.36 | 0.35 | 0.00 | 1.569 | 0.124 | 10.19 | 5.1 |
| 8.2 | 2.38 | 2.53 | 2.47 | 0.00 | 0.44 | 0.36 | 0.35 | 0.00 | 1.573 | 0.123 | 10.22 | 5.2 |
| 8.3 | 2.40 | 2.55 | 2.49 | 0.00 | 0.43 | 0.36 | 0.37 | 0.00 | 1.580 | 0.123 | 10.31 | 5.3 |
| 8.4 | 2.43 | 2.57 | 2.52 | 0.00 | 0.43 | 0.36 | 0.37 | 0.00 | 1.588 | 0.123 | 10.46 | 5.4 |
| 8.5 | 2.46 | 2.62 | 2.56 | 0.00 | 0.45 | 0.39 | 0.40 | 0.01 | 1.600 | 0.129 | 11.09 | 5.6 |
| 8.6 | 2.48 | 2.62 | 2.56 | 0.00 | 0.47 | 0.42 | 0.41 | 0.01 | 1.604 | 0.135 | 11.77 | 5.6 |
| 8.7 | 2.50 | 2.63 | 2.59 | 0.00 | 0.49 | 0.45 | 0.41 | 0.01 | 1.610 | 0.139 | 12.28 | 5.7 |
| 8.8 | 2.52 | 2.62 | 2.64 | 0.00 | 0.51 | 0.45 | 0.43 | 0.01 | 1.617 | 0.144 | 12.86 | 5.8 |
| 8.9 | 2.53 | 2.65 | 2.70 | 0.00 | 0.64 | 0.45 | 0.46 | 0.01 | 1.629 | 0.158 | 14.28 | 6.1 |
| 9.0 | 2.40 | 2.69 | 2.76 | -0.01 | 0.54 | 0.45 | 0.55 | 0.00 | 1.626 | 0.158 | 14.38 | 6.0 |
| 9.1 | 2.51 | 2.67 | 2.74 | 0.00 | 0.50 | 0.58 | 0.71 | 0.00 | 1.635 | 0.183 | 16.88 | 6.3 |
| 9.2 | 2.57 | 2.74 | 2.69 | 0.00 | 0.54 | 0.51 | 0.69 | 0.01 | 1.642 | 0.176 | 16.45 | 6.3 |
| 9.3 | 2.59 | 2.76 | 2.67 | 0.00 | 0.59 | 0.55 | 0.70 | 0.01 | 1.646 | 0.186 | 17.57 | 6.4 |
| 9.4 | 2.63 | 2.82 | 2.74 | -0.02 | 0.63 | 0.57 | 0.69 | 0.02 | 1.662 | 0.190 | 18.08 | 6.7 |
| 9.5 | 2.61 | 2.90 | 3.03 | -0.03 | 0.71 | 0.74 | 0.72 | 0.01 | 1.701 | 0.213 | 20.51 | 7.3 |
| 9.6 | 2.58 | 2.78 | 2.50 | -0.02 | 0.72 | 0.78 | 0.81 | 0.00 | 1.636 | 0.235 | 22.87 | 6.6 |
| 9.7 | 2.59 | 2.73 | 2.60 | -0.03 | 0.74 | 0.77 | 0.80 | 0.00 | 1.641 | 0.234 | 22.99 | 6.6 |
| 9.8 | 2.61 | 2.76 | 2.63 | -0.02 | 0.75 | 0.81 | 0.74 | -0.04 | 1.650 | 0.232 | 23.07 | 6.7 |
| 9.9 | 2.65 | 2.77 | 2.80 | 0.00 | 0.78 | 0.84 | 0.82 | -0.03 | 1.673 | 0.243 | 24.34 | 7.1 |
| 10.0 | 2.66 | 2.73 | 2.84 | 0.01 | 0.83 | 0.86 | 0.96 | -0.03 | 1.677 | 0.264 | 26.73 | 7.3 |
| 10.1 | 2.68 | 2.71 | 2.83 | 0.02 | 0.86 | 0.83 | 1.08 | -0.01 | 1.678 | 0.275 | 28.18 | 7.4 |
| 10.2 | 2.76 | 2.81 | 2.86 | 0.02 | 1.00 | 0.84 | 1.22 | 0.00 | 1.703 | 0.299 | 30.93 | 7.9 |
| 10.3 | 2.60 | 2.89 | 2.65 | 0.01 | 1.15 | 0.92 | 1.62 | 0.02 | 1.687 | 0.365 | 38.09 | 8.3 |
| 10.4 | 2.50 | 2.93 | 2.32 | 0.00 | 1.12 | 1.07 | 1.45 | 0.02 | 1.648 | 0.369 | 38.85 | 7.9 |
| 10.5 | 2.49 | 2.85 | 2.26 | -0.01 | 1.08 | 1.20 | 1.41 | 0.01 | 1.635 | 0.376 | 40.04 | 7.8 |
| 10.6 | 2.74 | 2.96 | 2.21 | -0.01 | 1.14 | 1.24 | 1.31 | 0.00 | 1.665 | 0.368 | 39.58 | 8.1 |
| 10.7 | 2.34 | 2.44 | 2.13 | -0.01 | 1.16 | 1.22 | 1.15 | 0.00 | 1.564 | 0.376 | 40.76 | 6.8 |
| 10.8 | 2.35 | 2.47 | 2.18 | -0.01 | 1.15 | 1.24 | 1.16 | 0.00 | 1.574 | 0.377 | 41.23 | 7.0 |
| 10.9 | 2.37 | 2.53 | 2.20 | -0.01 | 1.13 | 1.24 | 1.14 | 0.00 | 1.582 | 0.370 | 40.91 | 7.0 |
| 11.0 | 2.39 | 2.52 | 2.21 | -0.02 | 1.16 | 1.22 | 1.12 | -0.02 | 1.584 | 0.369 | 41.11 | 7.0 |
| 11.1 | 2.44 | 2.62 | 2.25 | 0.00 | 1.37 | 1.24 | 1.15 | 0.02 | 1.610 | 0.390 | 43.83 | 7.5 |
| 11.2 | 2.22 | 2.55 | 2.26 | 0.00 | 1.44 | 1.36 | 1.22 | -0.03 | 1.588 | 0.423 | 48.00 | 7.6 |
| 11.3 | 2.17 | 2.51 | 2.16 | 0.00 | 1.18 | 1.40 | 1.10 | -0.01 | 1.560 | 0.393 | 44.97 | 7.0 |
| 11.4 | 2.12 | 2.38 | 2.23 | 0.01 | 1.12 | 1.42 | 1.09 | -0.01 | 1.549 | 0.391 | 45.15 | 6.8 |
| 11.5 | 2.23 | 2.36 | 2.28 | -0.01 | 1.11 | 1.35 | 1.14 | 0.01 | 1.562 | 0.384 | 44.72 | 6.9 |
| 11.6 | 2.31 | 2.46 | 2.32 | -0.01 | 1.15 | 1.37 | 1.20 | 0.00 | 1.586 | 0.391 | 45.96 | 7.3 |
| 11.7 | 2.24 | 2.50 | 2.42 | -0.02 | 1.23 | 1.59 | 1.34 | -0.02 | 1.604 | 0.432 | 51.28 | 7.9 |
| 11.8 | 2.16 | 2.11 | 2.12 | 0.00 | 1.26 | 1.73 | 1.37 | -0.04 | 1.535 | 0.473 | 56.56 | 7.7 |
| 11.9 | 2.14 | 1.95 | 1.80 | 0.05 | 1.29 | 1.45 | 1.36 | -0.02 | 1.474 | 0.464 | 55.91 | 7.0 |
| 12.0 | 2.08 | 1.99 | 1.79 | 0.06 | 1.21 | 1.31 | 1.18 | 0.06 | 1.460 | 0.424 | 51.53 | 6.3 |
| 12.1 | 2.13 | 2.10 | 1.98 | -0.02 | 1.15 | 1.26 | 1.02 | 0.01 | 1.488 | 0.384 | 47.10 | 6.1 |
| 12.2 | 2.29 | 2.11 | 2.12 | 0.00 | 1.21 | 1.27 | 1.04 | 0.00 | 1.524 | 0.384 | 47.47 | 6.5 |
| 12.3 | 2.00 | 2.23 | 2.25 | -0.01 | 1.23 | 1.17 | 1.02 | 0.02 | 1.517 | 0.376 | 46.88 | 6.3 |
| 12.4 | 2.05 | 2.15 | 2.13 | -0.01 | 1.19 | 1.25 | 1.28 | 0.01 | 1.509 | 0.412 | 51.74 | 6.6 |
| 12.5 | 2.05 | 2.21 | 2.09 | -0.01 | 1.30 | 1.25 | 1.37 | 0.01 | 1.517 | 0.431 | 54.63 | 7.0 |
| 12.6 | 2.03 | 2.24 | 2.07 | -0.02 | 1.31 | 1.34 | 1.23 | 0.00 | 1.515 | 0.428 | 54.60 | 6.9 |
| 12.7 | 2.05 | 2.24 | 2.24 | -0.01 | 1.28 | 1.44 | 1.36 | -0.01 | 1.540 | 0.442 | 56.94 | 7.3 |
| 12.8 | 2.09 | 2.05 | 1.64 | -0.01 | 1.23 | 1.34 | 1.33 | 0.01 | 1.458 | 0.446 | 57.81 | 6.6 |
| 12.9 | 2.08 | 2.09 | 1.96 | -0.01 | 1.31 | 1.28 | 1.21 | 0.00 | 1.491 | 0.425 | 55.54 | 6.6 |
| 13.0 | 2.00 | 2.23 | 2.06 | 0.00 | 1.31 | 1.25 | 1.25 | -0.01 | 1.509 | 0.421 | 55.50 | 6.8 |
| 13.1 | 1.94 | 2.18 | 1.91 | 0.00 | 1.33 | 1.40 | 1.44 | 0.00 | 1.493 | 0.467 | 61.96 | 7.2 |
| 13.2 | 1.89 | 2.22 | 1.86 | -0.02 | 1.30 | 1.41 | 1.34 | 0.01 | 1.482 | 0.455 | 60.88 | 6.9 |
| 13.3 | 1.97 | 2.22 | 1.93 | -0.01 | 1.17 | 1.40 | 1.22 | -0.01 | 1.490 | 0.424 | 57.12 | 6.6 |
| 13.4 | 2.10 | 2.20 | 1.97 | -0.01 | 1.28 | 1.53 | 1.28 | -0.01 | 1.514 | 0.450 | 61.14 | 7.2 |
| 13.5 | 2.00 | 2.15 | 2.00 | 0.01 | 1.37 | 1.55 | 1.26 | -0.01 | 1.505 | 0.463 | 63.36 | 7.2 |
| 13.6 | 1.99 | 2.07 | 1.95 | 0.01 | 1.44 | 1.56 | 1.43 | 0.00 | 1.497 | 0.493 | 67.89 | 7.6 |
| 13.7 | 1.91 | 2.02 | 1.93 | -0.04 | 1.39 | 1.52 | 1.40 | 0.02 | 1.480 | 0.485 | 67.29 | 7.3 |
| 13.8 | 1.87 | 2.03 | 1.87 | 0.00 | 1.36 | 1.54 | 1.52 | -0.06 | 1.474 | 0.500 | 69.94 | 7.5 |
| 13.9 | 1.92 | 2.01 | 1.78 | 0.03 | 1.47 | 1.57 | 1.50 | 0.01 | 1.472 | 0.514 | 72.40 | 7.6 |
| 14.0 | 1.86 | 2.02 | 1.74 | 0.01 | 1.34 | 1.56 | 1.29 | 0.01 | 1.449 | 0.481 | 68.32 | 7.0 |
| 14.5 | 1.79 | 1.89 | 1.86 | 0.00 | 1.59 | 1.56 | 1.42 | -0.01 | 1.455 | 0.523 | 76.84 | 7.6 |
| 15.0 | 1.62 | 1.82 | 1.77 | 0.03 | 1.30 | 1.95 | 1.65 | -0.02 | 1.435 | 0.570 | 86.63 | 8.2 |
| 15.5 | 1.73 | 1.55 | 1.39 | 0.00 | 1.29 | 1.79 | 1.73 | -0.02 | 1.378 | 0.583 | 91.53 | 8.2 |
| 16.0 | 1.57 | 1.48 | 1.31 | 0.04 | 1.56 | 1.84 | 1.43 | 0.06 | 1.346 | 0.599 | 97.10 | 8.2 |
| 16.5 | 1.41 | 1.35 | 1.41 | -0.02 | 1.32 | 1.64 | 1.32 | -0.05 | 1.301 | 0.550 | 91.90 | 7.0 |
| 17.0 | 1.40 | 1.38 | 1.46 | -0.03 | 1.44 | 1.69 | 1.30 | -0.04 | 1.315 | 0.562 | 96.81 | 7.3 |
| 17.5 | 1.40 | 1.30 | 1.39 | 0.00 | 1.46 | 1.79 | 1.32 | -0.03 | 1.305 | 0.584 | 103.67 | 7.7 |
| 18.0 | 1.49 | 0.76 | 1.31 | -0.02 | 1.44 | 1.70 | 1.24 | -0.04 | 1.239 | 0.591 | 107.78 | 8.0 |
| 18.5 | 1.48 | 0.97 | 1.49 | 0.03 | 1.50 | 1.51 | 1.37 | 0.00 | 1.280 | 0.570 | 106.87 | 7.5 |
| 19.0 | 1.32 | 0.90 | 1.46 | 0.01 | 1.77 | 1.60 | 1.56 | 0.01 | 1.280 | 0.642 | 123.55 | 8.9 |
| 19.5 | 1.13 | 0.85 | 1.39 | 0.00 | 1.71 | 1.41 | 1.75 | 0.01 | 1.244 | 0.652 | 128.85 | 9.0 |
| 20.0 | 0.96 | 0.84 | 1.07 | -0.05 | 1.72 | 1.47 | 1.94 | 0.00 | 1.208 | 0.708 | 143.48 | 10.1 |
| 20.5 | 0.84 | 0.79 | 0.74 | 0.01 | 1.66 | 1.49 | 1.89 | 0.00 | 1.150 | 0.730 | 151.72 | 10.8 |
| 21.0 | 0.63 | 0.62 | 0.52 | -0.02 | 1.57 | 1.47 | 1.63 | 0.00 | 1.062 | 0.733 | 156.05 | 11.3 |
| 21.5 | 0.52 | 0.50 | 0.38 | 0.02 | 1.52 | 1.39 | 1.55 | -0.07 | 1.006 | 0.739 | 161.04 | 12.0 |
| 22.0 | 0.48 | 0.48 | 0.36 | 0.00 | 1.31 | 1.30 | 1.32 | 0.00 | 0.955 | 0.686 | 152.98 | 11.0 |
| 22.5 | 0.43 | 0.34 | 0.27 | 0.05 | 1.29 | 1.28 | 1.31 | 0.01 | 0.916 | 0.704 | 160.55 | 12.1 |
| 23.0 | 0.28 | 0.24 | 0.26 | 0.02 | 1.23 | 1.15 | 1.07 | -0.01 | 0.848 | 0.679 | 158.22 | 12.5 |
| 23.5 | 0.21 | 0.25 | 0.32 | 0.01 | 1.11 | 1.09 | 1.00 | 0.01 | 0.824 | 0.649 | 154.57 | 12.1 |
| 24.0 | 0.26 | 0.16 | 0.28 | 0.07 | 0.98 | 0.89 | 0.96 | 0.02 | 0.776 | 0.608 | 147.91 | 12.0 |
| 24.5 | 0.21 | 0.22 | 0.28 | -0.01 | 0.83 | 0.78 | 0.84 | 0.05 | 0.737 | 0.553 | 137.30 | 11.3 |
| 25.0 | 0.30 | 0.27 | 0.29 | 0.00 | 0.75 | 0.78 | 0.74 | 0.01 | 0.740 | 0.512 | 129.78 | 10.0 |

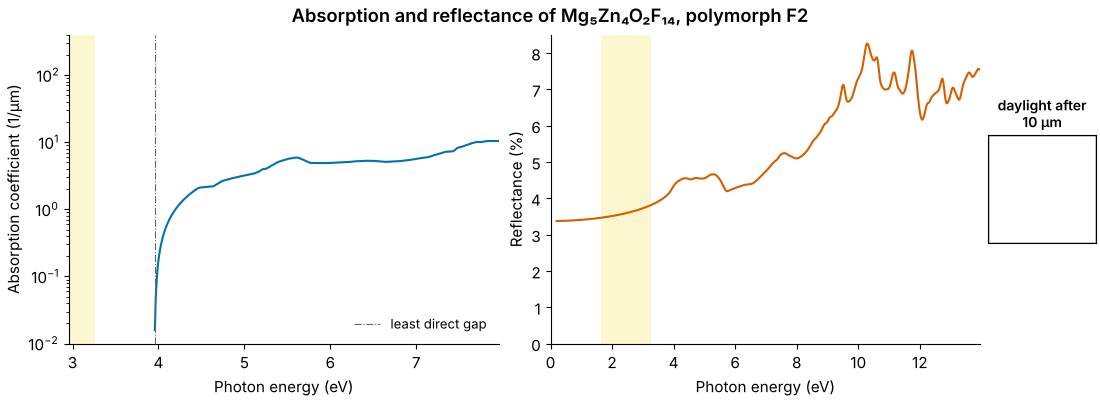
The absorption coefficient of the mean permittivity (left), and the reflectance face on as a mean over polarisations, smoothed by 0.05 eV (middle), moved up by 1.42 eV to HSE06's gap. Yellow marks the visible range. The square is the colour of daylight after 10 µm of the crystal, with no loss to reflection.

Daylight that has passed 10 µm of the crystal has the CIELAB coordinates L* 100, a* 0, b* 0, which is colourless. With no shift it has L* 99, a* -26, b* 96, which is yellow. Daylight and the eye are the CIE's standards, D65 and the observer of 1931. Excitons, which are left out, absorb below the gap, and so could colour it.

These are the most prominent peaks of the mean ε₂ between bands below 14 eV, after smoothing by 0.1 eV. The shares are those of the transitions within 0.25 eV of each, by the shells on which they start and end.

| Energy (eV) | ε₂ | Largest shares |
| --- | --- | --- |
| 11.80 | 1.43 | F p → Zn s 16%, F p → F p 10% and Zn d → Zn s 10% |

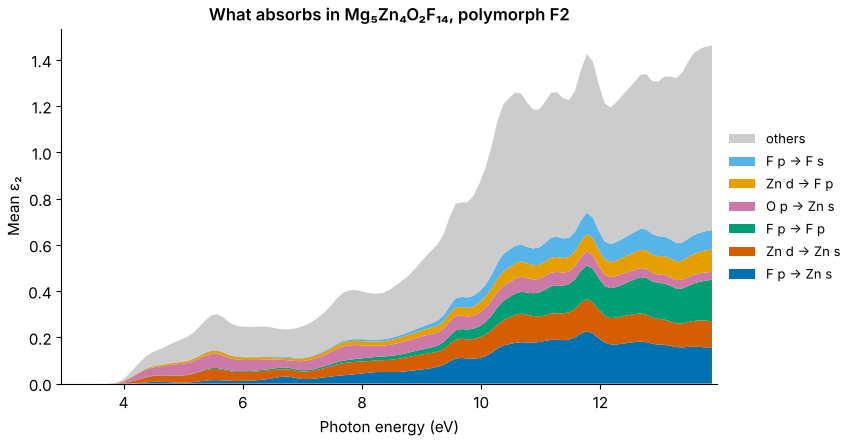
The mean ε₂, moved up by 1.42 eV to HSE06's gap, smoothed by 0.1 eV and split by the shells on which its transitions start and end. The shares are those at the coarser mesh's points, by the states' weights in the atoms' spheres.

#### Energy loss and films

A fast electron loses energy in proportion to −Im(1/ε), which peaks at a plasmon, where ε₁ passes through zero. A peak at which ε₁ stays far from zero comes from transitions between bands, and the main plasmon can lie above the range shown. Local fields, which are left out, move such peaks, and transitions above 30 eV count here only by their static part. The curve is highest near the end of its range, and isn't reliable there, since local fields can damp such a rise strongly and the calculated bands are running out.

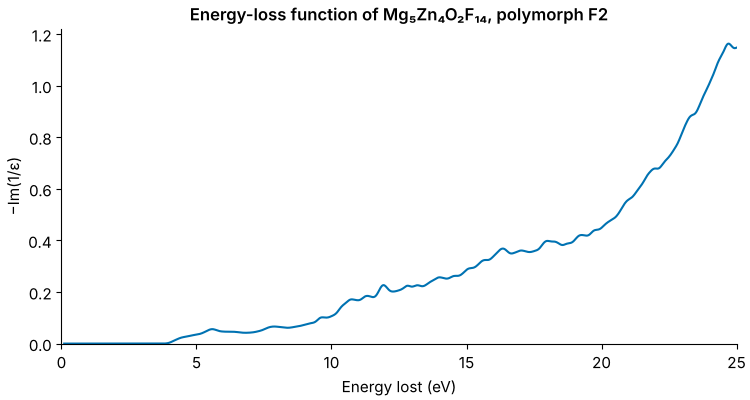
The loss function of the mean permittivity, as fast electrons would see it at small angles, moved up by 1.42 eV to HSE06's gap, smoothed by 0.1 eV.

A free-standing film of thickness d passes the share |(1 − r²) e^(iδ) / (1 − r² e^(2iδ))|² of the light, with r = (√ε − 1)/(√ε + 1) and δ = 2π √ε d/λ. The table gives it in %, for the mean permittivity.

| Wavelength (nm) | 50 nm | 200 nm | 1000 nm |
| --- | --- | --- | --- |
| 193 | 72.6 | 32.2 | 0.5 |
| 248 | 74.3 | 46.0 | 3.7 |
| 355 | 86.3 | 89.3 | 86.5 |
| 405 | 88.2 | 86.3 | 90.1 |
| 486 | 90.7 | 94.5 | 99.7 |
| 589 | 93.0 | 100.0 | 99.8 |
| 656 | 94.1 | 98.3 | 87.2 |
| 1064 | 97.5 | 87.5 | 92.5 |
| 1550 | 98.8 | 89.0 | 97.9 |
| 2500 | 99.5 | 94.0 | 96.7 |

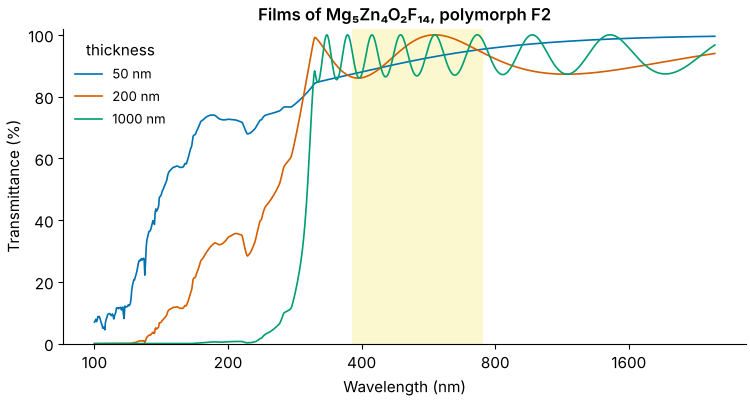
The transmittance of free-standing films of fine grains, with their interference fringes, moved up by 1.42 eV to HSE06's gap. Yellow marks the visible range.

#### Refractive index

Under the gap the principal indices are the roots of the tensor's eigenvalues, and the birefringence is the greatest less the least. The lattice's part, which lowers the index in the infrared, is left out.

| Wavelength (nm) | Least | Middle | Greatest | Mean | Birefringence |
| --- | --- | --- | --- | --- | --- |
| 355 | 1.475 | 1.489 | 1.514 | 1.493 | 0.038 |
| 405 | 1.466 | 1.477 | 1.496 | 1.480 | 0.030 |
| 486 | 1.458 | 1.467 | 1.483 | 1.469 | 0.025 |
| 589 | 1.452 | 1.460 | 1.475 | 1.462 | 0.023 |
| 656 | 1.450 | 1.458 | 1.472 | 1.460 | 0.022 |
| 1064 | 1.444 | 1.452 | 1.465 | 1.454 | 0.021 |
| 1550 | 1.442 | 1.450 | 1.463 | 1.452 | 0.020 |
| 2500 | 1.442 | 1.449 | 1.462 | 1.451 | 0.020 |
| 5000 | 1.441 | 1.448 | 1.461 | 1.450 | 0.020 |

The Abbe number is (n₅₈₉ − 1)/(n₄₈₆ − n₆₅₆) = 0.4625/0.00929 = 50. Infrared phonons and excitons, which are missing, would both lower it.

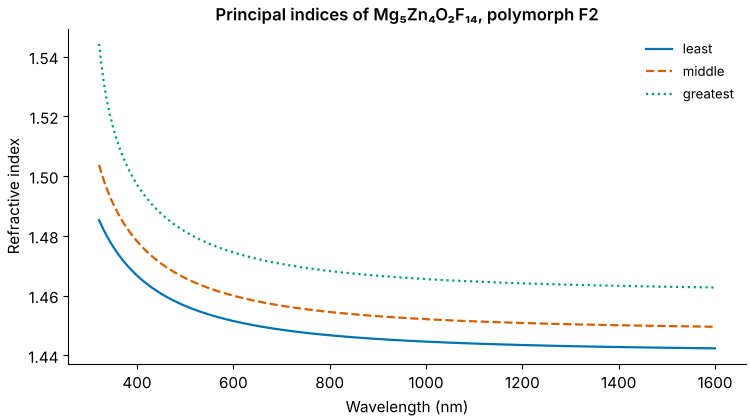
The three principal refractive indices where the crystal doesn't absorb by direct transitions, moved up by 1.42 eV to HSE06's gap. The lattice's part is left out.

Up to 2.97 eV the mean permittivity fits Sellmeier's form n² = 1.7483 + 0.3543 λ²/(λ² − 0.03229), with λ in µm, and misses by 5.8e-05 as a root mean square. From it come the group index, n − λ dn/dλ, and the dispersion of the group velocity, λ³/(2πc²) d²n/dλ². The lattice's part, which turns the dispersion negative in the infrared, is left out.

| Wavelength (nm) | Index | Group index | Dispersion (fs²/mm) |
| --- | --- | --- | --- |
| 486 | 1.469 | 1.513 | 137 |
| 589 | 1.463 | 1.490 | 97 |
| 656 | 1.460 | 1.481 | 82 |
| 1064 | 1.454 | 1.461 | 43 |
| 1550 | 1.452 | 1.455 | 28 |
| 2500 | 1.451 | 1.452 | 17 |

#### Excitons

The band structure's run gave the edges' curvatures along x, y and z, as inverse masses in units of the free electron's: 0.000, 2.110, 0.483 for holes and 0.042, 2.572, 2.383 for electrons. Their means are 0.864 and 1.666, so the reduced mass is μ = 1/(0.864 + 1.666) = 0.395. With the electronic permittivity ε = 2.10, the hydrogen model binds an exciton by 13.606 eV × μ/ε² = 1217 meV, at a radius of 0.529 Å × ε/μ = 2.8 Å. That radius is under 8 Å, the least at which the model is trusted here, so the number only says that the exciton is tightly bound.

#### As a solar absorber

A film of thickness d with a mirror behind it absorbs the share 1 − exp(−2αd) of each energy in the standard spectrum AM1.5G (ASTM G173, 1000 W/m²), which gives its short-circuit current J. Its dark current is taken as the emission of a perfect absorber with its gap of 3.9580 eV, without spin–orbit coupling, at 300 K: J₀ = 2πq (kT)³ (x² + 2x + 2) exp(−x)/(h³c²) = 2.10e-60 mA/cm², with q the electron's charge and x the gap over kT. So a weak edge lowers the current, and isn't allowed to raise the open-circuit voltage, V = kT ln(J/J₀ + 1)/q. The efficiency is the greatest power on the diode's curve, J × V × the fill factor, over the sunlight's. All the sunlight above the gap would give 0.0 mA/cm² and 0.0%, which is Shockley and Queisser's limit. Defects, reflection and transport are left out.

| Thickness (nm) | J (mA/cm²) | Share of the light above the gap (%) | V (V) | Fill factor | Efficiency (%) |
| --- | --- | --- | --- | --- | --- |
| 50 | 0.00 | 2 | 3.333 | 0.955 | 0.0 |
| 100 | 0.00 | 4 | 3.351 | 0.955 | 0.0 |
| 200 | 0.00 | 7 | 3.368 | 0.955 | 0.0 |
| 500 | 0.00 | 16 | 3.390 | 0.955 | 0.0 |
| 1000 | 0.00 | 28 | 3.404 | 0.956 | 0.0 |
| 2000 | 0.01 | 44 | 3.416 | 0.956 | 0.0 |
| 5000 | 0.01 | 68 | 3.428 | 0.956 | 0.0 |

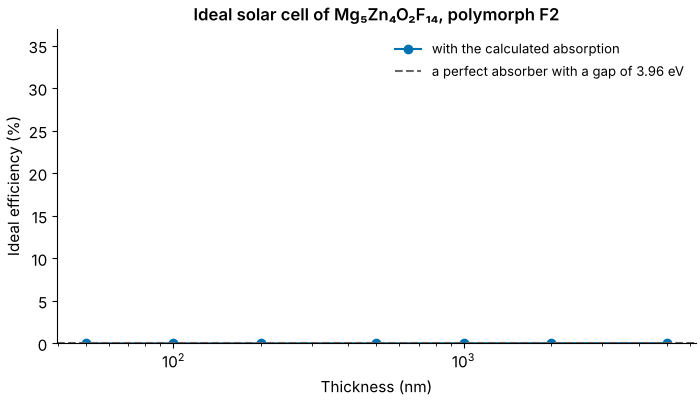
An ideal solar cell's efficiency against the film's thickness, with two passes of the light and a perfect absorber's dark current.

#### Error bars

Each value was found again from the coarser mesh's spectrum, and with the gap raised by its own error bar. Its error bar is the root of the sum of the two changes' squares. That covers the sampling of the Brillouin zone alone. The last column has each value with r²SCAN+rVV10's own gap, and so shows how much it hangs on the functional. Neither covers excitons, local fields or the lattice's motion.

|  | Finer mesh | Coarser mesh | Gap raised by its error bar | ± | With no shift |
| --- | --- | --- | --- | --- | --- |
| Mean electronic permittivity after the shift | 2.102 | 2.102 | 2.102 | 0.001 | 2.235 |
| Least principal permittivity | 2.076 | 2.076 | 2.076 | 0.001 | 2.201 |
| Greatest principal permittivity | 2.134 | 2.134 | 2.134 | 0.001 | 2.275 |
| Mean index at 589 nm | 1.4625 | 1.4619 | 1.4623 | 0.0006 | 1.5213 |
| Birefringence at 589 nm without local fields | 0.0231 | 0.0227 | 0.0231 | 0.0004 | 0.0408 |
| Abbe number | 49.8 | 51.5 | 49.9 | 1.7 | – |
| Energy at which absorption first reaches 1 per µm (eV) | 4.198 | 4.370 | 4.202 | 0.172 | 2.901 |
| Absorption 0.5 eV above the least direct gap (1/µm) | 2.06 | 1.21 | 2.06 | 0.84 | 1.38 |
| Absorption 1 eV above the least direct gap (1/µm) | 3.11 | 3.24 | 3.11 | 0.13 | 2.19 |
| Ideal solar efficiency of a 500 nm film (%) | 0.01 | 0.00 | 0.01 | 0.00 | 6.15 |
| Ideal solar efficiency of a 2 µm film (%) | 0.02 | 0.01 | 0.02 | 0.01 | 9.82 |
| Solar limit of a perfect absorber with the same gap (%) | 0.04 | 0.04 | 0.04 | 0.00 | 11.86 |
| Reflectance at 589 nm (%) | 3.53 | 3.52 | 3.53 | 0.01 | 4.28 |

The error bar of HSE06's gaps is the 0.0047 eV between its two meshes, and covers the mesh alone.

#### Limits

The shift rests on HSE06. Another hybrid can give another gap, which the error bars don't cover.

The exciton's radius is too small for the hydrogen model, so its binding is only a rough size.

Local fields differ between the axes, so they can change the birefringence by far more than its error bar here. A self-consistent response to a field includes them, and this spectrum doesn't.



Further known sources of error: the limited number of empty bands.

## Carrier masses of Mg5Zn4O2F14 (F2)

The bands are VASP's, in r²SCAN, with a Hubbard U where the polymorph has one.

The values are those of one ordering, F2-1, which stands for 97% of the polymorph at 300 K. The other orderings are left out, and so is the scattering by disorder.

### The bands

The cell, in Å, is the one relaxed in r²SCAN+rVV10, with 25 atoms. Tensors below are in its Cartesian frame, directions in square brackets are the nearest short multiples of its vectors, within 8°, and k-points are fractions of its reciprocal vectors.

```
    0.0000     3.0935     0.0000
   -0.0560     0.0000     4.6656
   19.3363    -1.5468    -0.0098
```

The density was found in r²SCAN without spin–orbit coupling, in VASP, with plane waves to 500 eV on an 8×6×8 mesh. rVV10, which serves the forces, is left out.

VASP printed these iterations, with the energy, its change and the residuals:

```
       N       E                     dE             d eps       ncg     rms          rms(c)
DAV:   1    -0.191178954861E+03   -0.19118E+03   -0.39467E+00 39744   0.207E+01    0.211E+00
DAV:   2    -0.191073353781E+03    0.10560E+00   -0.50014E-01 38648   0.162E+01    0.687E-01
DAV:   3    -0.191068986686E+03    0.43671E-02   -0.38449E-02 45952   0.385E+00    0.404E-01
DAV:   4    -0.191067868600E+03    0.11181E-02   -0.63050E-03 45920   0.192E+00    0.171E-01
DAV:   5    -0.191067451206E+03    0.41739E-03   -0.18776E-03 42560   0.552E-01    0.354E-02
DAV:   6    -0.191067336124E+03    0.11508E-03   -0.16920E-04 26064   0.248E-01    0.136E-02
DAV:   7    -0.191067309413E+03    0.26711E-04   -0.69441E-05 20776   0.279E-01    0.686E-03
DAV:   8    -0.191067291112E+03    0.18301E-04   -0.16107E-05 19152   0.275E-01    0.422E-03
DAV:   9    -0.191067278785E+03    0.12327E-04   -0.34403E-05 18672   0.257E-01    0.288E-03
DAV:  10    -0.191067293391E+03   -0.14606E-04   -0.18307E-04 24576   0.143E-01    0.454E-03
DAV:  11    -0.191067306123E+03   -0.12732E-04   -0.84664E-05 18512   0.986E-02    0.604E-03
DAV:  12    -0.191067308740E+03   -0.26172E-05   -0.16436E-05 15712   0.368E-02
   1 F= -.19106731E+03 E0= -.19106731E+03  d E =-.108635E-15
```

Transport needs the bands' slopes within a few kT of each edge, which a uniform mesh smooths over where a valley is narrow. So the levels were found on a 14×10×14 mesh. No band bends sharply enough near an edge to need a finer spacing there. The mesh has 534 distinct k-points. 4 valence and 1 conduction bands come within 1.2 eV of the edges, and BoltzTraP2 fitted each by a Fourier series that reaches 500 Å in real space. The density, the levels and the fit took 3744 s on 16 CPUs (AMD EPYC).

These are the levels in eV that VASP returned at the 160 k-points that come nearest to either edge, with the nearest first. V1 is the highest valence level and C1 the lowest conduction level.

| k | V3 | V2 | V1 | C1 |
| --- | --- | --- | --- | --- |
| (0, 0, 0) | 0.4061 | 0.9302 | 1.6164 | 4.1992 |
| (0, 0, 0.071) | 0.4061 | 0.9303 | 1.6164 | 4.1993 |
| (0, 0, 0.143) | 0.4061 | 0.9302 | 1.6164 | 4.1995 |
| (0, 0, 0.286) | 0.4062 | 0.9302 | 1.6164 | 4.2002 |
| (0, 0, 0.357) | 0.4063 | 0.9303 | 1.6164 | 4.2005 |
| (0, 0, 0.429) | 0.4063 | 0.9303 | 1.6164 | 4.2008 |
| (0, 0, 0.5) | 0.4063 | 0.9304 | 1.6164 | 4.2009 |
| (0, 0, 0.214) | 0.4061 | 0.9303 | 1.6163 | 4.1998 |
| (0, 0.1, 0) | 0.4681 | 0.8574 | 1.5834 | 4.3574 |
| (0, 0.1, 0.071) | 0.4681 | 0.8574 | 1.5834 | 4.3575 |
| (0, 0.1, 0.143) | 0.4679 | 0.8574 | 1.5834 | 4.3577 |
| (0, 0.1, 0.214) | 0.4678 | 0.8574 | 1.5834 | 4.3580 |
| (0, 0.1, 0.286) | 0.4677 | 0.8574 | 1.5834 | 4.3583 |
| (0, 0.1, 0.429) | 0.4676 | 0.8574 | 1.5834 | 4.3588 |
| (0, 0.1, 0.5) | 0.4676 | 0.8574 | 1.5834 | 4.3588 |
| (0, 0.1, −0.429) | 0.4676 | 0.8574 | 1.5834 | 4.3587 |
| (0, 0.1, −0.143) | 0.4679 | 0.8574 | 1.5834 | 4.3576 |
| (0, 0.1, −0.071) | 0.4680 | 0.8574 | 1.5834 | 4.3574 |
| (0, 0.1, 0.357) | 0.4676 | 0.8574 | 1.5833 | 4.3586 |
| (0, 0.1, −0.357) | 0.4677 | 0.8574 | 1.5833 | 4.3585 |
| (0, 0.1, −0.286) | 0.4678 | 0.8574 | 1.5833 | 4.3582 |
| (0, 0.1, −0.214) | 0.4678 | 0.8574 | 1.5833 | 4.3579 |
| (0, 0.2, 0) | 0.6733 | 0.6915 | 1.4889 | 4.7805 |
| (0, 0.2, 0.071) | 0.6732 | 0.6914 | 1.4889 | 4.7805 |
| (0, 0.2, 0.143) | 0.6732 | 0.6915 | 1.4889 | 4.7806 |
| (0, 0.2, 0.214) | 0.6731 | 0.6914 | 1.4889 | 4.7808 |
| (0, 0.2, 0.286) | 0.6730 | 0.6914 | 1.4889 | 4.7810 |
| (0, 0.2, −0.143) | 0.6733 | 0.6915 | 1.4889 | 4.7806 |
| (0, 0.2, −0.071) | 0.6734 | 0.6915 | 1.4889 | 4.7805 |
| (0, 0.2, 0.357) | 0.6730 | 0.6914 | 1.4888 | 4.7812 |
| (0, 0.2, 0.429) | 0.6731 | 0.6914 | 1.4888 | 4.7813 |
| (0, 0.2, 0.5) | 0.6731 | 0.6915 | 1.4888 | 4.7814 |
| (0, 0.2, −0.429) | 0.6733 | 0.6915 | 1.4888 | 4.7813 |
| (0, 0.2, −0.357) | 0.6732 | 0.6915 | 1.4888 | 4.7812 |
| (0, 0.2, −0.286) | 0.6733 | 0.6915 | 1.4888 | 4.7810 |
| (0, 0.2, −0.214) | 0.6733 | 0.6915 | 1.4888 | 4.7808 |
| (0.071, 0, 0) | 0.3650 | 0.8800 | 1.4603 | 4.3936 |
| (0.071, 0, 0.071) | 0.3650 | 0.8800 | 1.4603 | 4.3937 |
| (0.071, 0, 0.143) | 0.3650 | 0.8800 | 1.4603 | 4.3939 |
| (0.071, 0, 0.214) | 0.3648 | 0.8800 | 1.4603 | 4.3942 |
| (0.071, 0, 0.286) | 0.3648 | 0.8800 | 1.4603 | 4.3945 |
| (0.071, 0, 0.357) | 0.3647 | 0.8800 | 1.4603 | 4.3946 |
| (0.071, 0, 0.429) | 0.3646 | 0.8800 | 1.4603 | 4.3948 |
| (0.071, 0.1, −0.429) | 0.4912 | 0.8047 | 1.4437 | 4.5403 |
| (0.071, 0.1, −0.357) | 0.4914 | 0.8047 | 1.4437 | 4.5401 |
| (0.071, 0.1, −0.286) | 0.4913 | 0.8047 | 1.4437 | 4.5399 |
| (0.071, 0.1, −0.214) | 0.4914 | 0.8046 | 1.4437 | 4.5396 |
| (0.071, 0.1, −0.143) | 0.4914 | 0.8046 | 1.4437 | 4.5395 |
| (0.071, 0.1, −0.071) | 0.4914 | 0.8046 | 1.4437 | 4.5394 |
| (0.071, 0.1, 0) | 0.4913 | 0.8046 | 1.4436 | 4.5394 |
| (0.071, 0.1, 0.071) | 0.4914 | 0.8046 | 1.4436 | 4.5395 |
| (0.071, 0.1, 0.143) | 0.4913 | 0.8046 | 1.4436 | 4.5397 |
| (0.071, 0.1, 0.214) | 0.4912 | 0.8046 | 1.4436 | 4.5400 |
| (0.071, 0.1, 0.286) | 0.4912 | 0.8046 | 1.4436 | 4.5402 |
| (0.071, 0.1, 0.357) | 0.4911 | 0.8046 | 1.4436 | 4.5404 |
| (0.071, 0.1, 0.429) | 0.4911 | 0.8047 | 1.4436 | 4.5405 |
| (0.071, 0.1, 0.5) | 0.4912 | 0.8047 | 1.4436 | 4.5404 |
| (0.071, 0.2, 0.286) | 0.6410 | 0.6813 | 1.3764 | 4.9377 |
| (0.071, 0.2, 0.357) | 0.6410 | 0.6813 | 1.3764 | 4.9379 |
| (0.071, 0.2, 0) | 0.6410 | 0.6814 | 1.3763 | 4.9372 |
| (0.071, 0.2, 0.071) | 0.6410 | 0.6814 | 1.3763 | 4.9373 |
| (0.071, 0.2, 0.143) | 0.6410 | 0.6813 | 1.3763 | 4.9374 |
| (0.071, 0.2, 0.214) | 0.6410 | 0.6813 | 1.3763 | 4.9376 |
| (0.071, 0.2, 0.429) | 0.6410 | 0.6813 | 1.3763 | 4.9379 |
| (0.071, 0.2, 0.5) | 0.6410 | 0.6813 | 1.3763 | 4.9380 |
| (0.071, 0.2, −0.429) | 0.6410 | 0.6814 | 1.3763 | 4.9379 |
| (0.071, 0.2, −0.357) | 0.6410 | 0.6814 | 1.3763 | 4.9378 |
| (0.071, 0.2, −0.286) | 0.6409 | 0.6814 | 1.3763 | 4.9376 |
| (0.071, 0.2, −0.214) | 0.6410 | 0.6814 | 1.3763 | 4.9374 |
| (0.071, 0.2, −0.143) | 0.6410 | 0.6814 | 1.3763 | 4.9373 |
| (0.071, 0.2, −0.071) | 0.6410 | 0.6814 | 1.3763 | 4.9372 |
| (0, 0.3, −0.286) | 0.6213 | 0.8013 | 1.3435 | 5.3703 |
| (0, 0.3, −0.214) | 0.6213 | 0.8013 | 1.3435 | 5.3702 |
| (0, 0.3, −0.143) | 0.6214 | 0.8013 | 1.3435 | 5.3701 |
| (0, 0.3, −0.071) | 0.6214 | 0.8013 | 1.3435 | 5.3700 |
| (0, 0.3, 0) | 0.6214 | 0.8012 | 1.3434 | 5.3700 |
| (0, 0.3, 0.071) | 0.6213 | 0.8012 | 1.3434 | 5.3700 |
| (0, 0.3, 0.286) | 0.6213 | 0.8013 | 1.3434 | 5.3703 |
| (0, 0.3, 0.357) | 0.6213 | 0.8013 | 1.3434 | 5.3704 |
| (0, 0.3, 0.429) | 0.6213 | 0.8012 | 1.3434 | 5.3704 |
| (0, 0.3, 0.5) | 0.6213 | 0.8013 | 1.3434 | 5.3705 |
| (0, 0.3, −0.429) | 0.6212 | 0.8012 | 1.3434 | 5.3704 |
| (0, 0.3, −0.357) | 0.6213 | 0.8012 | 1.3434 | 5.3704 |
| (0, 0.3, 0.143) | 0.6213 | 0.8012 | 1.3433 | 5.3700 |
| (0, 0.3, 0.214) | 0.6213 | 0.8013 | 1.3433 | 5.3701 |
| (0.071, 0.3, 0) | 0.5237 | 0.8052 | 1.2497 | 5.5047 |
| (0.071, 0.3, 0.286) | 0.5237 | 0.8052 | 1.2497 | 5.5051 |
| (0.071, 0.3, 0.357) | 0.5237 | 0.8052 | 1.2497 | 5.5051 |
| (0.071, 0.3, 0.429) | 0.5237 | 0.8052 | 1.2497 | 5.5051 |
| (0.071, 0.3, 0.5) | 0.5237 | 0.8052 | 1.2497 | 5.5051 |
| (0.071, 0.3, −0.429) | 0.5238 | 0.8051 | 1.2497 | 5.5051 |
| (0.071, 0.3, −0.357) | 0.5238 | 0.8053 | 1.2497 | 5.5050 |
| (0.071, 0.3, −0.286) | 0.5238 | 0.8053 | 1.2497 | 5.5049 |
| (0.071, 0.3, −0.214) | 0.5238 | 0.8053 | 1.2497 | 5.5048 |
| (0.071, 0.3, −0.143) | 0.5237 | 0.8052 | 1.2497 | 5.5047 |
| (0.071, 0.3, −0.071) | 0.5237 | 0.8052 | 1.2497 | 5.5047 |
| (0.071, 0.3, 0.071) | 0.5237 | 0.8052 | 1.2496 | 5.5048 |
| (0.071, 0.3, 0.143) | 0.5237 | 0.8051 | 1.2496 | 5.5049 |
| (0.071, 0.3, 0.214) | 0.5237 | 0.8052 | 1.2496 | 5.5050 |
| (0, 0.4, 0) | 0.7824 | 0.8142 | 1.1637 | 6.0425 |
| (0, 0.4, 0.071) | 0.7823 | 0.8142 | 1.1637 | 6.0425 |
| (0, 0.4, 0.143) | 0.7823 | 0.8143 | 1.1637 | 6.0425 |
| (0, 0.4, 0.214) | 0.7823 | 0.8143 | 1.1637 | 6.0426 |
| (0, 0.4, 0.286) | 0.7823 | 0.8143 | 1.1637 | 6.0426 |
| (0, 0.4, −0.286) | 0.7824 | 0.8143 | 1.1637 | 6.0426 |
| (0, 0.4, −0.214) | 0.7824 | 0.8143 | 1.1637 | 6.0426 |
| (0, 0.4, −0.143) | 0.7824 | 0.8142 | 1.1637 | 6.0425 |
| (0, 0.4, −0.071) | 0.7824 | 0.8142 | 1.1637 | 6.0425 |
| (0, 0.4, 0.357) | 0.7823 | 0.8143 | 1.1636 | 6.0427 |
| (0, 0.4, 0.429) | 0.7822 | 0.8143 | 1.1636 | 6.0428 |
| (0, 0.4, 0.5) | 0.7822 | 0.8142 | 1.1636 | 6.0427 |
| (0, 0.4, −0.429) | 0.7823 | 0.8142 | 1.1636 | 6.0427 |
| (0, 0.4, −0.357) | 0.7823 | 0.8142 | 1.1636 | 6.0427 |
| (0.143, 0.1, 0.143) | 0.5264 | 0.6155 | 1.1392 | 5.0063 |
| (0.143, 0.1, 0.214) | 0.5264 | 0.6156 | 1.1392 | 5.0064 |
| (0.143, 0.1, 0.286) | 0.5265 | 0.6156 | 1.1392 | 5.0065 |
| (0.143, 0.1, 0.357) | 0.5265 | 0.6156 | 1.1392 | 5.0066 |
| (0.143, 0.1, 0) | 0.5264 | 0.6155 | 1.1391 | 5.0060 |
| (0.143, 0.1, 0.071) | 0.5264 | 0.6155 | 1.1391 | 5.0061 |
| (0.143, 0.1, 0.429) | 0.5265 | 0.6156 | 1.1391 | 5.0066 |
| (0.143, 0.1, 0.5) | 0.5265 | 0.6156 | 1.1391 | 5.0065 |
| (0.143, 0.1, −0.429) | 0.5265 | 0.6156 | 1.1391 | 5.0064 |
| (0.143, 0.1, −0.143) | 0.5265 | 0.6155 | 1.1391 | 5.0060 |
| (0.143, 0.1, −0.071) | 0.5264 | 0.6155 | 1.1391 | 5.0060 |
| (0.143, 0.1, −0.357) | 0.5265 | 0.6156 | 1.1390 | 5.0063 |
| (0.143, 0.1, −0.286) | 0.5264 | 0.6155 | 1.1390 | 5.0062 |
| (0.143, 0.1, −0.214) | 0.5264 | 0.6155 | 1.1390 | 5.0061 |
| (0.143, 0.2, −0.143) | 0.4597 | 0.6782 | 1.1321 | 5.3506 |
| (0.143, 0.2, 0) | 0.4597 | 0.6782 | 1.1320 | 5.3507 |
| (0.143, 0.2, 0.071) | 0.4596 | 0.6781 | 1.1320 | 5.3507 |
| (0.143, 0.2, 0.143) | 0.4597 | 0.6781 | 1.1320 | 5.3508 |
| (0.143, 0.2, 0.357) | 0.4597 | 0.6782 | 1.1320 | 5.3510 |
| (0.143, 0.2, 0.5) | 0.4597 | 0.6782 | 1.1320 | 5.3510 |
| (0.143, 0.2, −0.429) | 0.4596 | 0.6782 | 1.1320 | 5.3509 |
| (0.143, 0.2, −0.357) | 0.4596 | 0.6782 | 1.1320 | 5.3508 |
| (0.143, 0.2, −0.286) | 0.4597 | 0.6782 | 1.1320 | 5.3507 |
| (0.143, 0.2, −0.214) | 0.4597 | 0.6782 | 1.1320 | 5.3506 |
| (0.143, 0.2, −0.071) | 0.4597 | 0.6781 | 1.1320 | 5.3506 |
| (0.143, 0.2, 0.214) | 0.4596 | 0.6781 | 1.1319 | 5.3509 |
| (0.143, 0.2, 0.286) | 0.4597 | 0.6782 | 1.1319 | 5.3509 |
| (0.143, 0.2, 0.429) | 0.4596 | 0.6782 | 1.1319 | 5.3510 |
| (0.143, 0, 0.214) | 0.4385 | 0.7002 | 1.1193 | 4.8844 |
| (0.143, 0, 0.286) | 0.4385 | 0.7002 | 1.1193 | 4.8846 |
| (0.143, 0, 0.357) | 0.4385 | 0.7002 | 1.1193 | 4.8847 |
| (0.143, 0, 0.429) | 0.4386 | 0.7002 | 1.1193 | 4.8847 |
| (0.143, 0, −0.071) | 0.4385 | 0.7001 | 1.1193 | 4.8840 |
| (0.143, 0, 0) | 0.4385 | 0.7001 | 1.1192 | 4.8841 |
| (0.143, 0, 0.071) | 0.4384 | 0.7001 | 1.1192 | 4.8841 |
| (0.143, 0, 0.143) | 0.4384 | 0.7001 | 1.1192 | 4.8843 |
| (0.071, 0.4, 0.357) | 0.6401 | 0.8363 | 1.0800 | 6.1637 |
| (0.071, 0.4, 0.429) | 0.6401 | 0.8363 | 1.0800 | 6.1637 |
| (0.071, 0.4, 0.5) | 0.6401 | 0.8364 | 1.0800 | 6.1637 |
| (0.071, 0.4, −0.429) | 0.6401 | 0.8363 | 1.0800 | 6.1637 |
| (0.071, 0.4, −0.357) | 0.6401 | 0.8363 | 1.0800 | 6.1636 |
| (0.071, 0.4, −0.286) | 0.6401 | 0.8363 | 1.0800 | 6.1636 |
| (0.071, 0.4, 0) | 0.6401 | 0.8363 | 1.0799 | 6.1635 |
| (0.071, 0.4, 0.071) | 0.6401 | 0.8363 | 1.0799 | 6.1635 |
| (0.071, 0.4, 0.143) | 0.6401 | 0.8363 | 1.0799 | 6.1635 |
| (0.071, 0.4, 0.214) | 0.6401 | 0.8363 | 1.0799 | 6.1636 |
| (0.071, 0.4, 0.286) | 0.6401 | 0.8363 | 1.0799 | 6.1636 |

BoltzTraP2 returned 1.6164 eV for the valence band's top and 4.1992 eV for the conduction band's bottom. Their difference is a gap of 2.583 eV, against 2.532 eV in the run that relaxed the cell, which had rVV10 and other settings. A semilocal gap is too narrow, and a hybrid functional widens it by mixing in exact exchange. In separate runs in our DFT code, the dielectric-dependent hybrid of r²SCAN made this state's gap 4.241 eV wider than r²SCAN did, so for transport the two sides were moved that much further apart. That matters only for carriers that heat excites across it, and leaves the masses as they are.

A series can swing between its points, so 20 further k-points beside the edges were calculated and kept out of the fit:

| k | V1 calculated | V1 fitted | C1 calculated | C1 fitted |
| --- | --- | --- | --- | --- |
| (0.002, −0.007, −0.003) | 1.6160 | 1.6161 | 4.2002 | 4.2003 |
| (−0.011, −0.005, 0.008) | 1.6120 | 1.6122 | 4.2047 | 4.2049 |
| (−0.007, 0.019, −0.02) | 1.6135 | 1.6135 | 4.2071 | 4.2076 |
| (−0.029, 0.035, 0.016) | 1.5845 | 1.5847 | 4.2533 | 4.2549 |
| (0.002, −0.007, 0.068) | 1.6160 | 1.6161 | 4.2003 | 4.2004 |
| (−0.011, −0.005, 0.08) | 1.6120 | 1.6122 | 4.2048 | 4.2050 |
| (−0.007, 0.019, 0.051) | 1.6135 | 1.6135 | 4.2071 | 4.2076 |
| (−0.029, 0.035, 0.088) | 1.5845 | 1.5847 | 4.2533 | 4.2550 |
| (0.002, −0.007, 0.14) | 1.6160 | 1.6161 | 4.2005 | 4.2006 |
| (−0.011, −0.005, 0.151) | 1.6120 | 1.6122 | 4.2050 | 4.2052 |
| (−0.007, 0.019, 0.123) | 1.6135 | 1.6135 | 4.2073 | 4.2078 |
| (−0.029, 0.035, 0.159) | 1.5845 | 1.5847 | 4.2535 | 4.2552 |
| (0.002, −0.007, 0.211) | 1.6160 | 1.6160 | 4.2008 | 4.2009 |
| (−0.011, −0.005, 0.222) | 1.6120 | 1.6121 | 4.2053 | 4.2055 |
| (−0.007, 0.019, 0.194) | 1.6135 | 1.6134 | 4.2076 | 4.2081 |
| (−0.029, 0.035, 0.231) | 1.5846 | 1.5847 | 4.2539 | 4.2555 |
| (0.002, −0.007, 0.283) | 1.6160 | 1.6161 | 4.2012 | 4.2012 |
| (−0.011, −0.005, 0.294) | 1.6120 | 1.6122 | 4.2057 | 4.2058 |
| (−0.007, 0.019, 0.266) | 1.6135 | 1.6135 | 4.2080 | 4.2085 |
| (−0.029, 0.035, 0.302) | 1.5846 | 1.5847 | 4.2542 | 4.2559 |

Over all the bands, weighted by how near each level is to its edge, the root mean square miss is 0.5 meV. The series doesn't overshoot the calculated edges.

### Valleys and band edges

A valley is a minimum of a band's distance from the gap. Minima with a barrier of under 15 meV between them count as one valley, which is placed at a point of symmetry if it holds one, and its depth is that of its lowest point. These lie within 0.3 eV of their edge. Copies are those that symmetry makes, less any that are joined in that way, and more copies or bands hold more carriers at the same energy.

| Carriers | k | Depth (eV) | Copies | Bands |
| --- | --- | --- | --- | --- |
| holes | (0, 0, 0) | 0.000 | 1 | 1 |
| electrons | (0, 0, 0) | 0.000 | 1 | 1 |

The highest valence band is 1.27 eV wide among the calculated points, and the lowest conduction band 4.83 eV.

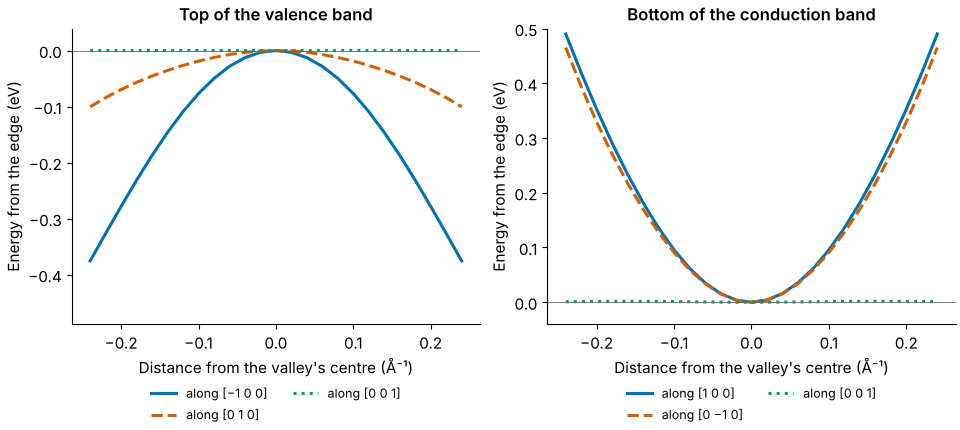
The interpolated bands of Mg5Zn4O2F14 (F2) near each edge, in r²SCAN, along the three principal axes of that side's conductivity. Thick lines are the band at the edge, and thin ones any of the next three that come into view. The two panels have their own scales.

The band at the holes' edge, in eV from that edge, through k = (0, 0, 0):

| Distance (Å⁻¹) | Along [−1 0 0] | Along [0 1 0] | Along [0 0 1] |
| --- | --- | --- | --- |
| −0.24 | −0.3755 | −0.1004 | −0.0001 |
| −0.22 | −0.3265 | −0.0841 | 0.0000 |
| −0.20 | −0.2782 | −0.0696 | 0.0000 |
| −0.18 | −0.2314 | −0.0568 | 0.0000 |
| −0.16 | −0.1871 | −0.0455 | 0.0000 |
| −0.14 | −0.1461 | −0.0355 | 0.0000 |
| −0.12 | −0.1091 | −0.0266 | 0.0000 |
| −0.10 | −0.0768 | −0.0189 | 0.0000 |
| −0.08 | −0.0498 | −0.0124 | −0.0001 |
| −0.06 | −0.0283 | −0.0071 | −0.0001 |
| −0.04 | −0.0127 | −0.0032 | 0.0000 |
| −0.02 | −0.0032 | −0.0008 | 0.0000 |
| 0.00 | 0.0000 | 0.0000 | 0.0000 |
| 0.02 | −0.0032 | −0.0008 | 0.0000 |
| 0.04 | −0.0127 | −0.0032 | 0.0000 |
| 0.06 | −0.0283 | −0.0071 | −0.0001 |
| 0.08 | −0.0498 | −0.0124 | −0.0001 |
| 0.10 | −0.0768 | −0.0189 | 0.0000 |
| 0.12 | −0.1091 | −0.0266 | 0.0000 |
| 0.14 | −0.1461 | −0.0355 | 0.0000 |
| 0.16 | −0.1871 | −0.0455 | 0.0000 |
| 0.18 | −0.2314 | −0.0568 | 0.0000 |
| 0.20 | −0.2782 | −0.0696 | 0.0000 |
| 0.22 | −0.3265 | −0.0841 | 0.0000 |
| 0.24 | −0.3755 | −0.1004 | −0.0001 |

Its rise is its mean move away from the gap at ±0.04 Å⁻¹, and a parabola has m/mₑ = 3.81 eV Å² × k² over that rise. These masses are the fitted series' at this one point, and the next section's average over all the warm carriers.

| Along | Rise (meV) | Mass (mₑ) |
| --- | --- | --- |
| [−1 0 0] | 12.70 | 0.48 |
| [0 1 0] | 3.20 | 1.9 |
| [0 0 1] | 0.00 | flat |

The band at the electrons' edge, in eV from that edge, through k = (0, 0, 0):

| Distance (Å⁻¹) | Along [1 0 0] | Along [0 −1 0] | Along [0 0 1] |
| --- | --- | --- | --- |
| −0.24 | 0.4903 | 0.4655 | 0.0009 |
| −0.22 | 0.4194 | 0.3941 | 0.0012 |
| −0.20 | 0.3527 | 0.3291 | 0.0014 |
| −0.18 | 0.2907 | 0.2704 | 0.0016 |
| −0.16 | 0.2336 | 0.2174 | 0.0017 |
| −0.14 | 0.1818 | 0.1700 | 0.0016 |
| −0.12 | 0.1357 | 0.1277 | 0.0014 |
| −0.10 | 0.0956 | 0.0908 | 0.0011 |
| −0.08 | 0.0621 | 0.0594 | 0.0008 |
| −0.06 | 0.0354 | 0.0341 | 0.0005 |
| −0.04 | 0.0159 | 0.0154 | 0.0002 |
| −0.02 | 0.0040 | 0.0039 | 0.0001 |
| 0.00 | 0.0000 | 0.0000 | 0.0000 |
| 0.02 | 0.0040 | 0.0039 | 0.0001 |
| 0.04 | 0.0159 | 0.0154 | 0.0002 |
| 0.06 | 0.0354 | 0.0341 | 0.0005 |
| 0.08 | 0.0621 | 0.0594 | 0.0008 |
| 0.10 | 0.0956 | 0.0908 | 0.0011 |
| 0.12 | 0.1357 | 0.1277 | 0.0014 |
| 0.14 | 0.1818 | 0.1700 | 0.0016 |
| 0.16 | 0.2336 | 0.2174 | 0.0017 |
| 0.18 | 0.2907 | 0.2704 | 0.0016 |
| 0.20 | 0.3527 | 0.3291 | 0.0014 |
| 0.22 | 0.4194 | 0.3941 | 0.0012 |
| 0.24 | 0.4903 | 0.4655 | 0.0009 |

Its rises and masses are found in the same way.

| Along | Rise (meV) | Mass (mₑ) |
| --- | --- | --- |
| [1 0 0] | 15.90 | 0.38 |
| [0 −1 0] | 15.40 | 0.40 |
| [0 0 1] | 0.20 | flat |

### Effective masses

The mass that counts for conduction averages over every valley and band that the carriers occupy. With one time τ between collisions, σ = ne²τ/m, so the calculated σ/τ and n give the tensor 1/m without any knowledge of τ.

For holes at 300 K, BoltzTraP2 returned these densities and conductivities, with σ/τ in 10¹⁶ S/(m s):

| Fermi level into the band (eV) | Holes per cm³ | xx | xy | xz | yy | yz | zz |
| --- | --- | --- | --- | --- | --- | --- | --- |
| −0.220 | 1.16×10¹⁶ | 0.0000 | 0.0000 | −0.0002 | 0.0626 | 0.0000 | 0.0145 |
| −0.200 | 2.51×10¹⁶ | 0.0000 | 0.0000 | −0.0004 | 0.1358 | 0.0000 | 0.0315 |
| −0.180 | 5.43×10¹⁶ | 0.0000 | 0.0000 | −0.0008 | 0.2942 | 0.0000 | 0.0682 |
| −0.160 | 1.18×10¹⁷ | 0.0000 | 0.0000 | −0.0018 | 0.6375 | 0.0000 | 0.1477 |
| −0.140 | 2.55×10¹⁷ | 0.0000 | 0.0000 | −0.0038 | 1.3801 | 0.0000 | 0.3197 |
| −0.120 | 5.51×10¹⁷ | 0.0001 | 0.0000 | −0.0083 | 2.9839 | 0.0000 | 0.6913 |
| −0.100 | 1.19×10¹⁸ | 0.0002 | 0.0000 | −0.0179 | 6.4319 | 0.0000 | 1.4900 |
| −0.080 | 2.54×10¹⁸ | 0.0005 | 0.0000 | −0.0383 | 13.7767 | 0.0000 | 3.1912 |
| −0.060 | 5.38×10¹⁸ | 0.0010 | 0.0000 | −0.0809 | 29.1233 | 0.0000 | 6.7446 |
| −0.040 | 1.11×10¹⁹ | 0.0021 | 0.0000 | −0.1665 | 59.9841 | 0.0000 | 13.8874 |
| −0.020 | 2.19×10¹⁹ | 0.0041 | 0.0000 | −0.3271 | 117.8610 | 0.0000 | 27.2793 |
| 0.000 | 4.02×10¹⁹ | 0.0075 | 0.0000 | −0.5973 | 215.0890 | 0.0001 | 49.8081 |
| +0.020 | 6.75×10¹⁹ | 0.0123 | 0.0000 | −0.9941 | 356.8970 | 0.0001 | 82.8959 |

Between those rows, the 1.0×10¹⁷ holes per cm³ of a net doping of 10¹⁷ have this σ/τ, in the same unit:

```
    0.0000     0.0000    -0.0015
    0.0000     0.5418     0.0000
   -0.0015     0.0000     0.1255
```

Dividing by ne²/mₑ = 0.2818, also in that unit, gives 1/m in 1/mₑ:

```
    0.000     0.000    -0.005
    0.000     1.923     0.000
   -0.005     0.000     0.445
```

Its principal masses are 0.52 along [1 0 0], 2.2 along [0 1 0] and over 30 along [0 0 1]. The conductivity mass of grains side by side is their harmonic mean, 1.27 mₑ. The Fermi level lies 0.164 eV from the edge, inside the gap, where one parabolic band of free electrons would hold 4.37×10¹⁶ per cm³. The density-of-states mass is therefore (1.00×10¹⁷/4.37×10¹⁶)^(2/3) = 1.74 mₑ.

With four different tenths of the k-points left out of the fit, though never the two at the edges, the conductivity mass is 1.267, 1.267, 1.267 and 1.267. Its largest change, 2.7×10⁻⁴ mₑ, is taken as the error from the sampling.

For electrons at 300 K, BoltzTraP2 returned these densities and conductivities, with σ/τ in 10¹⁶ S/(m s):

| Fermi level into the band (eV) | Electrons per cm³ | xx | xy | xz | yy | yz | zz |
| --- | --- | --- | --- | --- | --- | --- | --- |
| −0.190 | 1.38×10¹⁶ | 0.0000 | 0.0000 | −0.0011 | 0.0979 | 0.0000 | 0.0932 |
| −0.170 | 3.00×10¹⁶ | 0.0001 | 0.0000 | −0.0024 | 0.2121 | 0.0000 | 0.2020 |
| −0.150 | 6.50×10¹⁶ | 0.0002 | 0.0000 | −0.0052 | 0.4594 | 0.0000 | 0.4375 |
| −0.130 | 1.41×10¹⁷ | 0.0004 | 0.0000 | −0.0113 | 0.9941 | 0.0000 | 0.9466 |
| −0.110 | 3.04×10¹⁷ | 0.0008 | 0.0000 | −0.0245 | 2.1469 | 0.0000 | 2.0443 |
| −0.090 | 6.53×10¹⁷ | 0.0017 | 0.0000 | −0.0527 | 4.6169 | 0.0000 | 4.3959 |
| −0.070 | 1.39×10¹⁸ | 0.0036 | 0.0000 | −0.1122 | 9.8405 | −0.0001 | 9.3678 |
| −0.050 | 2.92×10¹⁸ | 0.0073 | 0.0000 | −0.2349 | 20.5971 | −0.0001 | 19.6002 |
| −0.030 | 5.91×10¹⁸ | 0.0142 | 0.0000 | −0.4745 | 41.6439 | −0.0003 | 39.5980 |
| −0.010 | 1.13×10¹⁹ | 0.0253 | 0.0000 | −0.9032 | 79.3682 | −0.0006 | 75.3625 |
| +0.010 | 1.98×10¹⁹ | 0.0400 | 0.0000 | −1.5780 | 138.9730 | −0.0011 | 131.6530 |
| +0.030 | 3.17×10¹⁹ | 0.0565 | 0.0000 | −2.4961 | 220.5470 | −0.0013 | 208.2290 |
| +0.050 | 4.61×10¹⁹ | 0.0729 | 0.0000 | −3.5944 | 318.9060 | −0.0005 | 299.8220 |
| +0.070 | 6.24×10¹⁹ | 0.0887 | 0.0000 | −4.7958 | 427.4790 | 0.0006 | 400.0040 |
| +0.090 | 7.97×10¹⁹ | 0.1039 | 0.0000 | −6.0440 | 541.3070 | 0.0005 | 504.0820 |
| +0.110 | 9.78×10¹⁹ | 0.1187 | 0.0000 | −7.3075 | 657.4430 | −0.0001 | 609.4320 |

Between those rows, the 1.0×10¹⁷ electrons per cm³ of a net doping of 10¹⁷ have this σ/τ, in the same unit:

```
    0.0003     0.0000    -0.0081
    0.0000     0.7070     0.0000
   -0.0081     0.0000     0.6733
```

Dividing by ne²/mₑ = 0.2818, also in that unit, gives 1/m in 1/mₑ:

```
    0.001     0.000    -0.029
    0.000     2.509     0.000
   -0.029     0.000     2.389
```

Its principal masses are 0.40 along [1 0 0], 0.42 along [0 1 0] and over 30 along [0 0 1]. The conductivity mass of grains side by side is their harmonic mean, 0.612 mₑ. The Fermi level lies 0.139 eV from the edge, inside the gap, where one parabolic band of free electrons would hold 1.17×10¹⁷ per cm³. The density-of-states mass is therefore (1.00×10¹⁷/1.17×10¹⁷)^(2/3) = 0.903 mₑ.

With four different tenths of the k-points left out of the fit, though never the two at the edges, the conductivity mass is 0.6124, 0.6124, 0.6123 and 0.6124. Its largest change, 4.1×10⁻⁵ mₑ, is taken as the error from the sampling. BoltzTraP2's four fits and sums, for both carriers, took 549 s on 60 CPUs (Intel Xeon).

Hotter carriers reach further from the edge, where a band is no longer a parabola and other valleys begin:

| Carriers | T (K) | Lightest | Middle | Heaviest | Conductivity mass | Density-of-states mass |
| --- | --- | --- | --- | --- | --- | --- |
| holes | 300 | 0.520 | 2.24 | over 30 | 1.27 | 1.74 |
| holes | 600 | 0.560 | 2.32 | over 30 | 1.35 | 1.42 |
| holes | 900 | 0.608 | 2.41 | over 30 | 1.46 | 1.27 |
| electrons | 300 | 0.399 | 0.418 | over 30 | 0.612 | 0.903 |
| electrons | 600 | 0.412 | 0.439 | over 30 | 0.638 | 0.736 |
| electrons | 900 | 0.424 | 0.454 | over 30 | 0.658 | 0.654 |

### The undoped crystal

A band holds carriers as N = 2(m kT/2πħ²)^(3/2) levels at its edge would, with m the density-of-states mass above. Heat then excites nᵢ = √(N_c N_v) exp(−E_g/2kT) of each kind. The gap is 2.583 + 4.241 = 6.824 eV, with the correction from the dielectric-dependent hybrid of r²SCAN, and is kept at its value for atoms at rest. Hybrids differ in how much exact exchange they mix in, and so in the gap. In the calculation of this polymorph's optics, HSE06 widens it by 3.958 − 2.536 = 1.422 eV. That would multiply nᵢ at 300 K by exp((4.241 − 1.422) eV/2kT), which is about 4.8×10²³, and shows how uncertain nᵢ is.

| T (K) | N_c (per cm³) | N_v (per cm³) | E_g/2kT | nᵢ (per cm³) | Fermi level above the valence top (eV) |
| --- | --- | --- | --- | --- | --- |
| 300 | 2.15×10¹⁹ | 5.74×10¹⁹ | 131.98 | 1.69×10⁻³⁸ | 3.425 |
| 600 | 4.48×10¹⁹ | 1.20×10²⁰ | 65.99 | 1.61×10⁻⁹ | 3.437 |
| 900 | 6.90×10¹⁹ | 1.86×10²⁰ | 43.99 | 8.89 | 3.450 |

### The Hall effect

With one kind of carrier alone, a Hall measurement gives n/r in place of the carriers' density n. With one time between collisions, the factor r is 1 for a single parabolic band, and departs from it where bands are warped or where light and heavy carriers conduct together. The sums were taken on a mesh of 343×225×55. For each carrier, S is the sum of v²(−∂f/∂E) along an axis, in 1/mₑ, and A is that of the slopes times the band's curvature in the plane of two axes, in 1/mₑ². For a field along axis 3, r₃ = A₁₂/(S₁S₂), and likewise for the others. None is given where the carriers would have to move along an axis with a mass over 3, since they would hop. A time that changes with energy would raise r. The fit and these sums took 260 s on 16 CPUs (AMD EPYC).

For holes, axes 1, 2 and 3 lie along [−1 0 0], [0 1 0] and [0 0 1].

| T (K) | Per cm³ | S₁ | S₂ | S₃ | A₂₃ | A₁₃ | A₁₂ | r₃ |
| --- | --- | --- | --- | --- | --- | --- | --- | --- |
| 300 | 10¹⁷ | 1.923 | 0.4455 | 4.059×10⁻⁶ | 1.776×10⁻⁶ | 1.051×10⁻⁵ | 0.8550 | 1.00 |
| 300 | 10¹⁹ | 1.917 | 0.4438 | 3.609×10⁻⁶ | 1.526×10⁻⁶ | 9.295×10⁻⁶ | 0.8485 | 1.00 |
| 300 | 10²⁰ | 1.854 | 0.4336 | 1.523×10⁻⁶ | 6.753×10⁻⁷ | 3.471×10⁻⁶ | 0.7969 | 0.99 |
| 600 | 10¹⁷ | 1.784 | 0.4301 | 1.718×10⁻⁶ | 7.146×10⁻⁷ | 3.979×10⁻⁶ | 0.7600 | 0.99 |
| 600 | 10¹⁹ | 1.779 | 0.4295 | 1.629×10⁻⁶ | 6.745×10⁻⁷ | 3.730×10⁻⁶ | 0.7563 | 0.99 |
| 600 | 10²⁰ | 1.725 | 0.4245 | 1.057×10⁻⁶ | 4.273×10⁻⁷ | 2.114×10⁻⁶ | 0.7221 | 0.99 |
| 900 | 10¹⁷ | 1.646 | 0.4145 | 1.076×10⁻⁶ | 4.190×10⁻⁷ | 2.203×10⁻⁶ | 0.6747 | 0.99 |
| 900 | 10¹⁹ | 1.641 | 0.4140 | 1.042×10⁻⁶ | 4.039×10⁻⁷ | 2.110×10⁻⁶ | 0.6715 | 0.99 |
| 900 | 10²⁰ | 1.591 | 0.4086 | 8.041×10⁻⁷ | 2.948×10⁻⁷ | 1.451×10⁻⁶ | 0.6410 | 0.99 |

For electrons, axes 1, 2 and 3 lie along [1 0 0], [0 −1 0] and [0 0 1].

| T (K) | Per cm³ | S₁ | S₂ | S₃ | A₂₃ | A₁₃ | A₁₂ | r₃ |
| --- | --- | --- | --- | --- | --- | --- | --- | --- |
| 300 | 10¹⁷ | 2.508 | 2.389 | 5.896×10⁻⁴ | 0.001458 | 0.001563 | 5.999 | 1.00 |
| 300 | 10¹⁹ | 2.497 | 2.373 | 4.674×10⁻⁴ | 0.001145 | 0.001239 | 5.930 | 1.00 |
| 300 | 10²⁰ | 2.383 | 2.208 | 1.099×10⁻⁴ | 2.455×10⁻⁴ | 2.875×10⁻⁴ | 5.264 | 1.00 |
| 600 | 10¹⁷ | 2.427 | 2.278 | 2.741×10⁻⁴ | 6.598×10⁻⁴ | 7.251×10⁻⁴ | 5.542 | 1.00 |
| 600 | 10¹⁹ | 2.419 | 2.266 | 2.430×10⁻⁴ | 5.814×10⁻⁴ | 6.426×10⁻⁴ | 5.493 | 1.00 |
| 600 | 10²⁰ | 2.333 | 2.159 | 9.707×10⁻⁵ | 2.219×10⁻⁴ | 2.545×10⁻⁴ | 5.046 | 1.00 |
| 900 | 10¹⁷ | 2.358 | 2.201 | 1.717×10⁻⁴ | 4.079×10⁻⁴ | 4.534×10⁻⁴ | 5.209 | 1.00 |
| 900 | 10¹⁹ | 2.350 | 2.193 | 1.582×10⁻⁴ | 3.744×10⁻⁴ | 4.175×10⁻⁴ | 5.172 | 1.00 |
| 900 | 10²⁰ | 2.279 | 2.117 | 8.090×10⁻⁵ | 1.874×10⁻⁴ | 2.124×10⁻⁴ | 4.839 | 1.00 |

### Limits

A mass's error bar is its largest change when a tenth of the k-points is left out of the fit. That covers the sampling alone, and not the functional or the model. Along [0 0 1] the holes' mass is over 3, so their motion that way would be by hopping, and band transport's values along it aren't to be believed. Along [0 0 1] the electrons' mass is over 3, so their motion that way would be by hopping, and band transport's values along it aren't to be believed. No Boltzmann mobility is given. It would need the static permittivity and the elastic constants of this cell from DFT. Whether the crystal can be doped is a question for its defects.
